# Simulated properties of Sm4Au3Br11, polymorph S3

The nominal charges in Sm4Au3Br11 are Sm +2, Au +1 and Br -1. A structure search gave the polymorphs and their orderings their names. “The learned potential” is the interatomic potential of that search. Our DFT code, like VASP, is a plane-wave DFT code. These logs supplement a report on the compound, whose other calculations supply the inputs that aren't derived here.

S3, an ordered state, as calculated in r²SCAN+rVV10 with no U, in fractional coordinates:
P1; a 7.712, b 8.258, c 16.843, α 82.7, β 87.0, γ 77.3
Sm 0.868 0.129 0.616
Sm 0.200 0.874 0.385
Sm 0.198 0.373 0.385
Sm 0.869 0.630 0.616
Sm 0.984 0.230 0.136
Sm 0.084 0.773 0.866
Sm 0.036 0.724 0.137
Sm 0.032 0.280 0.864
Au 0.587 0.840 0.994
Au 0.178 0.387 0.003
Au 0.480 0.165 0.007
Au 0.889 0.618 0.998
Au 0.189 0.043 0.006
Au 0.879 0.961 0.995
Br 0.853 0.916 0.486
Br 0.849 0.420 0.486
Br 0.729 0.333 0.988
Br 0.339 0.672 0.013
Br 0.816 0.606 0.806
Br 0.252 0.397 0.195
Br 0.255 0.925 0.196
Br 0.813 0.079 0.805
Br 0.751 0.007 0.171
Br 0.317 0.997 0.830
Br 0.315 0.468 0.832
Br 0.753 0.536 0.169
Br 0.613 0.421 0.658
Br 0.967 0.689 0.319
Br 0.459 0.082 0.347
Br 0.110 0.814 0.681
Br 0.219 0.584 0.515
Br 0.215 0.088 0.516
Br 0.609 0.922 0.654
Br 0.958 0.190 0.320
Br 0.455 0.583 0.343
Br 0.101 0.315 0.683
Sm has 6 or 8 Br at 2.84–3.19 Å; Au has 1 or 3 Br at 2.58–3.33 Å.
By those neighbours, the Sm polyhedra share corners, edges and faces with one another and form sheets; the Au polyhedra share corners with one another and form isolated groups. All the bonds between cations and anions together form sheets.

A calculation below may use another cell or other axes, or relax the structure again.

## Magnetism of Sm4Au3Br11, polymorph S3

These runs look for the magnetic ground state. They fix a Hubbard U, try several fillings of the open shells, and go on to compare spin orders where there are any to compare.

Starting structure, polymorph S3, whose run in r²SCAN+rVV10 took no ionic step
atoms  volume (Å³ an atom)
36     28.825

Our DFT code, linear response in r²SCAN+U, polymorph S3, in a first state, with U in = Sm 4.0 eV, cell repeated 1×1×1
Crystal: 36 atoms, lattice volume = 1037.711 Å³
The response gave no U.

Our DFT code, linear response in r²SCAN+U, polymorph S3, in the lowest state of the search below, with U in = Sm 4.0 eV, cell repeated 1×1×1
Crystal: 36 atoms, lattice volume = 1037.711 Å³
The response gave no U.

Mean energy of the shell's filled levels (eV), polymorph S3, and the U at which r²SCAN+U meets HSE06: U in + (HSE06 − at U in) / (at U in + 1 − at U in)
element  measured from                       HSE06   at U in  at U in + 1  U (eV)
Sm       the mean of the filled Br p levels  -1.428  -1.562   -2.26        3.81

U by element, polymorph S3. The U used comes from the state before the last search, as the mean over that element's sites, and the last column is how far it moves when recalculated in that search's lowest state
element  U used (eV)  from                           change (eV)
Sm       4.0          not calculated: a trial value  -0.19

Occupation-matrix control in r²SCAN+U, polymorph S3, Sm with 5 electrons: 38 of 38 starts converged (its two orbital bases give 37 distinct high-spin fillings), and the lowest 10 are listed.

start                                           above lowest (eV an ion)  gap (eV)  moments (μB)
↑ z3 yz2 z(x2-y2) xyz x(x2-3y2), ↓ none         0.0000                    0.00      Sm |m| 5.15 to 5.23
↑ x3 y3 z3 y(z2-x2) xyz, ↓ none                 0.0000                    0.00      Sm |m| 5.15 to 5.23
↑ x3 z3 y(z2-x2) z(x2-y2) xyz, ↓ none           0.0000                    0.00      Sm |m| 5.15 to 5.23
↑ x3 z3 x(y2-z2) y(z2-x2) xyz, ↓ none           0.0000                    0.00      Sm |m| 5.15 to 5.23
↑ xz2 z(x2-y2) xyz x(x2-3y2) y(3x2-y2), ↓ none  0.0000                    0.00      Sm |m| 5.15 to 5.23
↑ z3 yz2 xyz x(x2-3y2) y(3x2-y2), ↓ none        0.0006                    0.00      Sm |m| 5.15 to 5.23
↑ y3 z3 y(z2-x2) z(x2-y2) xyz, ↓ none           0.0006                    0.00      Sm |m| 5.15 to 5.23
↑ z3 xz2 yz2 xyz y(3x2-y2), ↓ none              0.0007                    0.00      Sm |m| 5.15 to 5.23
↑ x3 x(y2-z2) y(z2-x2) z(x2-y2) xyz, ↓ none     0.0011                    0.00      Sm |m| 5.15 to 5.23
↑ z3 x(y2-z2) y(z2-x2) z(x2-y2) xyz, ↓ none     0.0013                    0.00      Sm |m| 5.15 to 5.24

The routes to the ground state at that U, polymorph S3. Each is named for its start, which the run is free to leave. The fillings tried have the nominal charge's count of electrons, or one within an electron of it. Where none of them beat the state that the search began with, an element's lowest filling is that state's
route                          E (eV)         gap (eV)  moments (μB)
lowest of all                  -206542.14458  0.0       Sm +5.16,+5.16,+5.15,+5.15,+5.21,+5.21,+5.23,+5.23
each element's lowest filling  -206542.14453  0.0       Sm +5.16,+5.16,+5.15,+5.15,+5.21,+5.21,+5.23,+5.23
Our code's search              -206538.34256  0.001     Sm +5.17,+5.19,+5.18,+5.16,+3.02,-5.23,+1.00,-5.26
U-ramping                      not converged            none

Unlike fillings after relaxation of the cell and atoms in r²SCAN+U+D4, polymorph S3. The spin orders are calculated on filling 1
state      atoms  volume (Å³ an atom)  space group  E (eV)         gap (eV)  moments (μB)
filling 1  36     29.885               P-1          -206547.37291  0.0       Sm +5.24,+5.24,+5.28,+5.28,+5.54,+5.54,+5.47,+5.46
filling 2  36     29.834               P-1          -206547.36285  0.0       Sm +5.23,+5.24,+5.28,+5.27,+5.53,+5.54,+5.45,+5.46
filling 3  36     29.887               P-1          -206538.12922  0.0       Sm +5.34,+5.32,+5.34,+5.32,+1.01,+1.00,+3.03,+1.00

The primitive cell to which the supercells and wavevectors below refer, and its spins, polymorph S3
a =   7.5420   0.2424   0.1709  (Å; length 7.548)
b =   2.0270   8.0324   0.1247  (Å; length 8.285)
c =   1.2939   2.1740  17.9551  (Å; length 18.132)
element  fractional position   moment (μB)
Sm       0.8594 0.1375 0.6057  +5.24
Sm       0.2083 0.8669 0.3951  +5.24
Sm       0.2042 0.3700 0.3871  +5.28
Sm       0.8635 0.6344 0.6137  +5.28
Sm       0.0353 0.2456 0.1421  +5.54
Sm       0.0328 0.7587 0.8588  +5.54
Sm       0.0408 0.7397 0.1522  +5.47
Sm       0.0271 0.2646 0.8488  +5.46

Collinear spin orders in r²SCAN+U, polymorph S3, with the occupation matrices held (which in tests changed such energies by up to about a third): the lowest 14 of 34, each against parallel spins in its own supercell (rows of the matrix on the primitive cell)
supercell    spins             above parallel (meV a primitive cell)  gap (eV)
100/010/002  uddudududuududud  1.562                                  0.00
100/010/002  uuuuududdddddddd  6.636                                  0.00
100/010/001  udduuudu          7.095                                  0.00
101/011/002  udududuududududd  7.351                                  0.00
100/010/001  uddududu          8.660                                  0.01
101/010/002  uuuuuuduuuuuddud  8.965                                  0.00
100/010/001  udduuddu          9.577                                  0.01
101/011/002  dduududduudduduu  9.698                                  0.00
101/011/002  duudddudduuduudu  10.700                                 0.00
101/011/002  uudddddudduuuudu  11.332                                 0.00
100/010/001  uuuuuddu          12.044                                 0.00
101/011/002  dududdddududuudd  12.385                                 0.00
100/010/001  uuuudduu          13.283                                 0.00
100/010/001  uuuudddd          13.801                                 0.00

The order that is called the lowest from here on, polymorph S3
uuuuuuuu in 100/010/001

The lowest order after its own relaxation in r²SCAN+U+D4, polymorph S3
state         atoms  volume (Å³ an atom)  space group  E (eV)         gap (eV)  moments (μB)
lowest order  36     29.885               P-1          -206547.37291  0.0       Sm +5.24,+5.24,+5.28,+5.28,+5.54,+5.54,+5.47,+5.46

The calculations on polymorph S3 stopped here
The hybrid's relaxation didn't end.

### Limits

An order is the lowest only among the collinear ones that were tried, and on the one state of the open shells that they started from. Any temperature is for classical spins with fitted couplings. For an open f shell that isn't half filled, those leave out the shell's large anisotropy, and the temperature is no prediction.

## Thermal expansion and heat capacity of polymorph S3

The phonons here are calculated in the learned interatomic potential that was used for the structure search.

A harmonic crystal doesn't expand. A real one does because its frequencies change with strain, so that straining it can lower the phonons' free energy at the cost of some elastic energy. Two routes are taken. The first expands to first order about the static structure, which gives every direction. The second finds the least of the free energy over several volumes, which also gives the bulk modulus against temperature, but it keeps the static shape of the cell at each volume. Neither includes the change of frequency that the phonons' own amplitudes bring.

### Polymorph S3

The structure (P-1, 36 atoms) was taken from DFT and relaxed again in the learned potential, since phonons need a structure at rest in the forces that are used. Its volume went from 28.825 to 28.823 Å³ per atom, a change of 0.0%, and the furthest that an atom moved within the cell was 0.005 Å. The conventional cell is then a = 7.712, b = 8.258 and c = 16.843 Å, with α = 82.7°, β = 87.0° and γ = 77.3°.

The force constants come from moving each of the 36 atoms of the primitive cell by ±0.02 Å along three axes, in a supercell of 1440 atoms whose shortest repeat is 37.0 Å. On a mesh of 10×10×4 wave vectors, which avoids Γ, the frequencies reach 6.03 THz and average 3.17 THz. The lowest is 0.13 THz, so none is imaginary.

The mesh's modes are spread as follows, per atom of the crystal. Each mode is divided among the elements by their shares of its kinetic energy.

| Frequency (THz) | All | Br | Sm | Au |
| --- | --- | --- | --- | --- |
| 0.00 to 0.20 | 0.0011 | 0.0005 | 0.0003 | 0.0003 |
| 0.20 to 0.40 | 0.0106 | 0.0048 | 0.0033 | 0.0025 |
| 0.40 to 0.60 | 0.0329 | 0.0120 | 0.0083 | 0.0126 |
| 0.60 to 0.80 | 0.0718 | 0.0198 | 0.0143 | 0.0377 |
| 0.80 to 1.00 | 0.0754 | 0.0219 | 0.0187 | 0.0348 |
| 1.00 to 1.21 | 0.0617 | 0.0220 | 0.0191 | 0.0206 |
| 1.21 to 1.41 | 0.0778 | 0.0293 | 0.0268 | 0.0217 |
| 1.41 to 1.61 | 0.1014 | 0.0411 | 0.0380 | 0.0223 |
| 1.61 to 1.81 | 0.1331 | 0.0492 | 0.0413 | 0.0426 |
| 1.81 to 2.01 | 0.1157 | 0.0592 | 0.0346 | 0.0219 |
| 2.01 to 2.21 | 0.1381 | 0.0786 | 0.0296 | 0.0299 |
| 2.21 to 2.41 | 0.1131 | 0.0600 | 0.0285 | 0.0246 |
| 2.41 to 2.61 | 0.1804 | 0.1321 | 0.0269 | 0.0214 |
| 2.61 to 2.81 | 0.1306 | 0.0982 | 0.0211 | 0.0113 |
| 2.81 to 3.01 | 0.1386 | 0.1024 | 0.0221 | 0.0142 |
| 3.01 to 3.22 | 0.1047 | 0.0763 | 0.0173 | 0.0112 |
| 3.22 to 3.42 | 0.1406 | 0.1052 | 0.0219 | 0.0135 |
| 3.42 to 3.62 | 0.1644 | 0.1265 | 0.0250 | 0.0129 |
| 3.62 to 3.82 | 0.1915 | 0.1433 | 0.0288 | 0.0194 |
| 3.82 to 4.02 | 0.1440 | 0.1090 | 0.0225 | 0.0125 |
| 4.02 to 4.22 | 0.1581 | 0.1175 | 0.0313 | 0.0092 |
| 4.22 to 4.42 | 0.0811 | 0.0598 | 0.0151 | 0.0063 |
| 4.42 to 4.62 | 0.1425 | 0.0972 | 0.0340 | 0.0113 |
| 4.62 to 4.82 | 0.1144 | 0.0705 | 0.0267 | 0.0172 |
| 4.82 to 5.02 | 0.0800 | 0.0516 | 0.0256 | 0.0028 |
| 5.02 to 5.23 | 0.1072 | 0.0635 | 0.0301 | 0.0136 |
| 5.23 to 5.43 | 0.0874 | 0.0494 | 0.0328 | 0.0051 |
| 5.43 to 5.63 | 0.0658 | 0.0286 | 0.0204 | 0.0168 |
| 5.63 to 5.83 | 0.0083 | 0.0032 | 0.0022 | 0.0029 |
| 5.83 to 6.03 | 0.0278 | 0.0008 | 0.0001 | 0.0269 |

#### Heat capacity and entropy

With x = hν/kT, a mode adds k·x²eˣ/(eˣ − 1)² to the heat capacity, k[x/(eˣ − 1) − ln(1 − e⁻ˣ)] to the entropy, and hν/2 + kT ln(1 − e⁻ˣ) to the free energy. These are averaged over the mesh, and given per atom. The mean square frequency is 11.83 THz², which corresponds to a Debye temperature of (h/k)·√(5⟨ν²⟩/3) = 213 K.

| T (K) | Free energy (meV) | Energy (meV) | Entropy (k) | Cv (k) | Cv (J/(g K)) |
| --- | --- | --- | --- | --- | --- |
| 0 | 19.64 | 19.64 | 0.0000 | 0.0000 | 0.0000 |
| 30 | 19.27 | 20.38 | 0.4302 | 0.7942 | 0.0574 |
| 40 | 18.78 | 21.24 | 0.7135 | 1.1889 | 0.0859 |
| 50 | 18.03 | 22.42 | 1.0169 | 1.5325 | 0.1107 |
| 75 | 15.03 | 26.41 | 1.7613 | 2.1200 | 0.1532 |
| 100 | 10.51 | 31.36 | 2.4192 | 2.4372 | 0.1761 |
| 125 | 4.67 | 36.82 | 2.9841 | 2.6157 | 0.1890 |
| 150 | −2.29 | 42.58 | 3.4712 | 2.7230 | 0.1968 |
| 200 | −19.05 | 54.59 | 4.2725 | 2.8382 | 0.2051 |
| 250 | −38.88 | 66.95 | 4.9125 | 2.8945 | 0.2091 |
| 300 | −61.22 | 79.50 | 5.4433 | 2.9260 | 0.2114 |
| 350 | −85.67 | 92.15 | 5.8959 | 2.9453 | 0.2128 |
| 400 | −111.95 | 104.87 | 6.2901 | 2.9580 | 0.2137 |
| 450 | −139.81 | 117.63 | 6.6390 | 2.9667 | 0.2144 |
| 500 | −169.10 | 130.43 | 6.9519 | 2.9730 | 0.2148 |
| 600 | −231.42 | 156.09 | 7.4948 | 2.9812 | 0.2154 |
| 700 | −298.04 | 181.80 | 7.9547 | 2.9862 | 0.2158 |
| 800 | −368.34 | 207.55 | 8.3537 | 2.9894 | 0.2160 |
| 900 | −441.88 | 233.32 | 8.7059 | 2.9916 | 0.2162 |
| 1000 | −518.28 | 259.11 | 9.0212 | 2.9932 | 0.2163 |

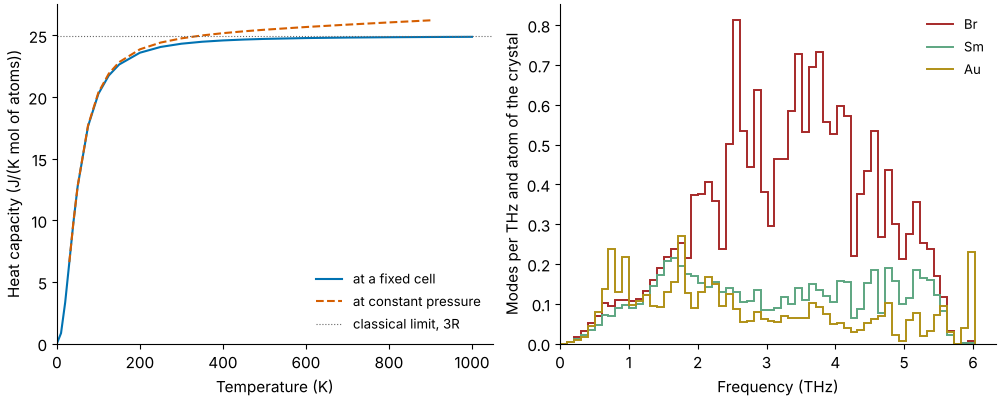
The lattice's heat capacity in S3 (left), and the density of the phonons from which it comes, divided among the elements by their shares of each mode's kinetic energy (right). The curve at constant pressure ends before the strain from warming passes 1.7% in the mean or 3% in one direction.

#### Stiffness

The cell was strained by ±0.6% in each of the six Voigt directions, with shears as engineering strains, and its atoms were relaxed each time. x, y and z are the Cartesian axes in which the conventional cell's unit vectors are a = (1.000, 0.000, 0.000), b = (0.220, 0.976, 0.000), c = (0.052, 0.118, 0.992). Stresses are in GPa, and positive in tension.

| Strain | xx | yy | zz | yz | xz | xy | Energy (meV/atom) | Largest shift (Å) |
| --- | --- | --- | --- | --- | --- | --- | --- | --- |
| +xx | 0.206 | 0.124 | 0.087 | 0.010 | −0.009 | 0.044 | 0.113 | 0.017 |
| −xx | −0.221 | −0.132 | −0.093 | −0.010 | 0.009 | −0.045 | 0.118 | 0.017 |
| +yy | 0.125 | 0.401 | 0.124 | 0.000 | −0.004 | 0.041 | 0.217 | 0.015 |
| −yy | −0.131 | −0.412 | −0.126 | −0.001 | 0.003 | −0.044 | 0.221 | 0.018 |
| +zz | 0.086 | 0.122 | 0.310 | 0.004 | −0.015 | 0.006 | 0.169 | 0.015 |
| −zz | −0.094 | −0.127 | −0.333 | −0.003 | 0.016 | −0.005 | 0.178 | 0.016 |
| +yz | 0.010 | 0.000 | 0.002 | 0.102 | 0.008 | 0.004 | 0.054 | 0.011 |
| −yz | −0.010 | −0.001 | −0.005 | −0.101 | −0.008 | −0.005 | 0.055 | 0.011 |
| +xz | −0.010 | −0.004 | −0.016 | 0.008 | 0.047 | 0.000 | 0.025 | 0.016 |
| −xz | 0.008 | 0.004 | 0.015 | −0.007 | −0.048 | 0.001 | 0.026 | 0.016 |
| +xy | 0.044 | 0.042 | 0.005 | 0.004 | −0.001 | 0.064 | 0.034 | 0.019 |
| −xy | −0.045 | −0.043 | −0.005 | −0.005 | 0.000 | −0.064 | 0.035 | 0.019 |

Each column of the stiffness is the difference between two such stresses over 0.012. So C₁₁ = (0.206 − (−0.221))/0.012 = 35.6 GPa. Making the matrix symmetric and giving it the relaxed structure's symmetry changes no entry by more than 0.1 GPa.

| C (GPa) | xx | yy | zz | yz | xz | xy |
| --- | --- | --- | --- | --- | --- | --- |
| xx | 35.6 | 21.3 | 15.0 | 1.7 | −1.5 | 7.4 |
| yy | 21.3 | 67.7 | 20.8 | 0.1 | −0.6 | 7.1 |
| zz | 15.0 | 20.8 | 53.6 | 0.6 | −2.6 | 0.9 |
| yz | 1.7 | 0.1 | 0.6 | 16.9 | 1.3 | 0.8 |
| xz | −1.5 | −0.6 | −2.6 | 1.3 | 8.0 | −0.1 |
| xy | 7.4 | 7.1 | 0.9 | 0.8 | −0.1 | 10.6 |

Its least eigenvalue is 7.6 GPa, so it resists every strain. Its inverse is the compliance S, and one over the sum of S's upper left nine entries is the static bulk modulus under even pressure, 24.1 GPa.

#### Grüneisen parameters

The force constants were calculated again in each of the twelve strained cells. A mode with eigenvector e and angular frequency ω then has γᵢ = −⟨e|∂D/∂εᵢ|e⟩/(2ω²) = −∂ln ω/∂εᵢ, where D is the dynamical matrix, and its volume parameter is the mean of γ along x, y and z. The optical modes at Γ are these. Modes within 0.005 THz share their mean. No separate long-range electric term is added to the phonons, so the splitting of longitudinal from transverse optical modes is missing at Γ and rough near it.

| Mode | THz | Mostly | γ xx | γ yy | γ zz | γ volume |
| --- | --- | --- | --- | --- | --- | --- |
| 4 | 0.57 | Au 75% | 1.22 | −1.04 | 0.62 | 0.27 |
| 5 | 0.67 | Br 48% | 1.66 | −1.69 | 3.29 | 1.09 |
| 6 | 0.74 | Au 79% | −4.39 | −8.62 | 0.59 | −4.14 |
| 7 | 0.84 | Au 40% | 1.84 | 1.17 | 2.91 | 1.97 |
| 8 | 0.90 | Br 42% | 0.16 | 0.38 | 2.70 | 1.08 |
| 9 | 0.95 | Au 83% | −3.46 | −4.21 | −0.15 | −2.61 |
| 10 | 1.21 | Br 37% | 0.86 | 0.07 | 1.59 | 0.84 |
| 11 | 1.30 | Au 50% | −1.19 | −1.37 | 2.02 | −0.18 |
| 12 | 1.32 | Sm 38% | 1.00 | 0.41 | 3.83 | 1.74 |
| 13 | 1.50 | Br 45% | −0.02 | 1.09 | 0.44 | 0.50 |
| 14 | 1.57 | Sm 43% | −0.01 | 0.84 | 1.55 | 0.79 |
| 15 | 1.59 | Br 44% | 0.52 | 0.75 | 2.75 | 1.34 |
| 16 | 1.63 | Br 47% | 0.58 | 0.87 | 1.70 | 1.05 |
| 17 | 1.63 | Br 41% | 0.58 | 0.87 | 1.70 | 1.05 |
| 18 | 1.71 | Sm 52% | 1.24 | 0.54 | 2.80 | 1.53 |
| 19 | 1.75 | Br 42% | 0.76 | 0.26 | 4.46 | 1.83 |
| 20 | 1.77 | Au 48% | 0.02 | 0.35 | 1.78 | 0.72 |
| 21 | 1.79 | Au 66% | 1.43 | 0.14 | 1.71 | 1.09 |
| 22 | 1.90 | Br 51% | 1.07 | −0.80 | 2.20 | 0.83 |
| 23 | 1.91 | Sm 56% | 0.65 | −0.43 | 2.20 | 0.81 |
| 24 | 1.93 | Br 72% | 1.60 | 0.11 | 2.80 | 1.50 |
| 25 | 2.00 | Br 65% | 1.14 | 0.52 | 2.24 | 1.30 |
| 26 | 2.02 | Br 72% | 0.79 | 0.59 | 1.80 | 1.06 |
| 27 | 2.08 | Br 70% | 0.67 | −0.38 | 2.24 | 0.84 |
| 28 | 2.11 | Au 45% | 0.80 | 0.55 | 2.04 | 1.13 |
| 29 | 2.16 | Br 65% | 1.00 | 0.38 | 2.98 | 1.45 |
| 30 | 2.18 | Au 49% | 0.11 | −0.07 | 1.98 | 0.68 |
| 31 | 2.27 | Br 76% | 1.51 | 1.53 | 1.38 | 1.48 |
| 32 | 2.29 | Br 40% | 0.71 | 1.03 | 1.25 | 1.00 |
| 33 | 2.29 | Br 50% | 0.92 | 1.19 | 1.25 | 1.12 |
| 34 | 2.45 | Br 74% | 1.03 | 1.51 | 1.75 | 1.43 |
| 35 | 2.47 | Au 58% | 2.02 | 1.06 | 1.07 | 1.38 |
| 36 | 2.48 | Br 96% | 0.55 | 2.29 | 1.91 | 1.58 |
| 37 | 2.50 | Br 88% | 1.24 | 1.15 | 2.39 | 1.59 |
| 38 | 2.53 | Br 78% | 0.59 | 0.20 | 1.01 | 0.60 |
| 39 | 2.58 | Br 92% | 0.81 | 1.04 | 2.53 | 1.46 |
| 40 | 2.61 | Br 79% | 0.46 | 1.40 | 0.82 | 0.89 |
| 41 | 2.64 | Br 76% | 0.99 | 1.04 | 1.75 | 1.26 |
| 42 | 2.72 | Br 81% | 0.70 | 0.96 | 2.12 | 1.26 |
| 43 | 2.73 | Br 73% | 0.70 | 0.96 | 2.12 | 1.26 |
| 44 | 2.77 | Br 64% | 0.68 | 1.67 | 1.49 | 1.28 |
| 45 | 2.87 | Br 58% | 0.53 | 0.78 | 0.84 | 0.71 |
| 46 | 2.90 | Br 79% | 0.88 | 0.81 | 2.75 | 1.48 |
| 47 | 2.90 | Br 84% | 0.88 | 0.81 | 2.75 | 1.48 |
| 48 | 2.92 | Br 76% | 0.50 | 0.88 | 1.16 | 0.85 |
| 49 | 3.03 | Br 82% | 0.73 | 1.04 | 2.55 | 1.44 |
| 50 | 3.06 | Br 83% | 0.94 | 0.72 | 1.58 | 1.08 |
| 51 | 3.09 | Br 62% | 0.56 | 0.73 | 0.64 | 0.64 |
| 52 | 3.14 | Br 74% | 0.62 | 1.04 | 0.45 | 0.70 |
| 53 | 3.16 | Br 87% | 0.48 | 1.30 | 1.08 | 0.96 |
| 54 | 3.23 | Br 86% | 0.94 | 1.10 | 0.26 | 0.77 |
| 55 | 3.26 | Br 54% | 0.66 | 0.83 | 1.81 | 1.10 |
| 56 | 3.31 | Au 73% | 2.21 | 0.70 | 0.80 | 1.24 |
| 57 | 3.34 | Br 89% | 0.28 | 1.18 | 1.54 | 1.00 |
| 58 | 3.37 | Br 94% | 0.57 | 0.81 | 0.76 | 0.71 |
| 59 | 3.40 | Br 86% | 0.64 | 0.72 | 0.93 | 0.76 |
| 60 | 3.42 | Br 79% | 0.78 | 1.22 | 1.10 | 1.04 |
| 61 | 3.45 | Br 83% | 0.55 | 1.69 | 1.32 | 1.19 |
| 62 | 3.49 | Br 86% | 0.41 | 1.10 | 1.26 | 0.93 |
| 63 | 3.51 | Br 69% | 0.99 | 1.09 | 1.41 | 1.16 |
| 64 | 3.58 | Br 66% | 0.43 | 0.71 | 1.08 | 0.74 |
| 65 | 3.63 | Br 56% | 0.61 | 1.03 | 1.22 | 0.95 |
| 66 | 3.65 | Br 87% | 0.76 | 1.29 | 1.65 | 1.23 |
| 67 | 3.66 | Br 78% | 0.76 | 1.29 | 1.65 | 1.23 |
| 68 | 3.72 | Br 84% | 0.77 | 1.04 | 2.05 | 1.29 |
| 69 | 3.73 | Br 78% | 1.27 | 1.58 | 1.35 | 1.40 |
| 70 | 3.77 | Br 73% | 0.75 | 1.12 | 1.53 | 1.13 |
| 71 | 3.80 | Br 77% | 0.63 | 0.89 | 2.07 | 1.20 |
| 72 | 3.83 | Br 61% | 0.44 | 1.25 | 0.76 | 0.82 |
| 73 | 3.86 | Br 69% | 0.79 | 1.66 | 0.85 | 1.10 |
| 74 | 3.89 | Br 57% | 0.47 | 1.86 | 1.05 | 1.13 |
| 75 | 3.96 | Br 70% | 0.67 | 1.35 | 0.75 | 0.92 |
| 76 | 3.97 | Br 82% | 0.67 | 1.35 | 0.75 | 0.92 |
| 77 | 4.01 | Br 58% | 0.58 | 1.68 | 0.76 | 1.01 |
| 78 | 4.02 | Br 51% | 0.62 | 2.03 | 1.04 | 1.23 |
| 79 | 4.03 | Br 62% | 0.69 | 1.54 | 0.56 | 0.93 |
| 80 | 4.07 | Br 87% | 0.71 | 1.18 | 1.00 | 0.96 |
| 81 | 4.12 | Br 81% | 0.74 | 1.18 | 0.93 | 0.95 |
| 82 | 4.13 | Br 83% | 0.34 | 1.29 | 1.45 | 1.03 |
| 83 | 4.14 | Br 83% | 0.45 | 1.24 | 1.34 | 1.01 |
| 84 | 4.31 | Br 83% | 0.51 | 0.93 | 2.36 | 1.27 |
| 85 | 4.34 | Br 53% | 1.48 | 1.84 | 0.69 | 1.34 |
| 86 | 4.39 | Br 71% | 0.64 | 1.02 | 1.93 | 1.20 |
| 87 | 4.44 | Br 80% | 0.30 | 0.87 | 0.89 | 0.69 |
| 88 | 4.46 | Br 71% | 0.12 | 1.29 | 0.59 | 0.67 |
| 89 | 4.48 | Br 72% | 0.66 | 1.40 | 0.80 | 0.95 |
| 90 | 4.51 | Br 72% | 0.46 | 1.29 | 0.71 | 0.82 |
| 91 | 4.55 | Br 72% | 0.55 | 0.95 | 0.82 | 0.77 |
| 92 | 4.59 | Br 81% | 0.38 | 0.69 | 1.20 | 0.76 |
| 93 | 4.74 | Br 67% | 3.26 | 1.70 | 0.77 | 1.91 |
| 94 | 4.80 | Br 62% | 0.66 | 1.66 | 0.84 | 1.05 |
| 95 | 4.83 | Br 71% | 0.21 | 1.00 | 0.53 | 0.58 |
| 96 | 4.89 | Br 63% | 0.22 | 1.15 | 1.19 | 0.86 |
| 97 | 5.03 | Br 67% | 0.46 | 1.23 | 1.35 | 1.01 |
| 98 | 5.21 | Br 54% | 0.48 | 1.37 | 0.32 | 0.72 |
| 99 | 5.22 | Br 55% | 0.48 | 1.37 | 0.32 | 0.72 |
| 100 | 5.23 | Au 52% | 3.58 | 1.58 | 0.49 | 1.88 |
| 101 | 5.24 | Br 67% | 0.42 | 1.34 | 0.57 | 0.78 |
| 102 | 5.28 | Br 46% | 0.52 | 1.15 | 0.19 | 0.62 |
| 103 | 5.28 | Br 54% | 0.52 | 1.15 | 0.19 | 0.62 |
| 104 | 5.35 | Br 71% | 0.58 | 0.97 | 0.65 | 0.74 |
| 105 | 5.40 | Br 55% | 0.44 | 1.31 | 0.73 | 0.83 |
| 106 | 5.49 | Br 40% | 1.49 | 1.07 | 0.69 | 1.09 |
| 107 | 5.52 | Au 43% | 1.79 | 0.83 | 0.57 | 1.06 |
| 108 | 5.99 | Au 99% | 0.44 | 2.08 | 0.25 | 0.92 |

Over the whole mesh, with the branches numbered by frequency at each wave vector:

| Branch | Range (THz) | Mean γ | Its standard deviation | Heat capacity at 300 K (k) | Mostly |
| --- | --- | --- | --- | --- | --- |
| 1 | 0.13 to 0.68 | 1.41 | 1.46 | 1.000 | Au 40% |
| 2 | 0.17 to 0.74 | −0.20 | 2.88 | 0.999 | Au 47% |
| 3 | 0.28 to 0.87 | 0.64 | 2.03 | 0.999 | Au 39% |
| 4 | 0.52 to 0.90 | −0.77 | 2.19 | 0.999 | Au 50% |
| 5 | 0.60 to 0.95 | −0.03 | 1.65 | 0.999 | Au 45% |
| 6 | 0.71 to 1.04 | 0.09 | 1.59 | 0.998 | Au 47% |
| 7 | 0.77 to 1.11 | 0.47 | 0.96 | 0.998 | Au 43% |
| 8 | 0.89 to 1.17 | 0.81 | 0.95 | 0.998 | Au 38% |
| 9 | 0.95 to 1.25 | 0.90 | 0.74 | 0.997 | Au 37% |
| 10 | 1.17 to 1.32 | 0.84 | 0.52 | 0.997 | Br 34% |
| 11 | 1.21 to 1.37 | 1.05 | 0.40 | 0.996 | Br 37% |
| 12 | 1.27 to 1.48 | 1.06 | 0.31 | 0.996 | Br 40% |
| 13 | 1.38 to 1.51 | 1.10 | 0.33 | 0.996 | Br 42% |
| 14 | 1.43 to 1.58 | 1.14 | 0.28 | 0.995 | Br 41% |
| 15 | 1.50 to 1.61 | 1.12 | 0.30 | 0.995 | Br 39% |
| 16 | 1.53 to 1.67 | 1.01 | 0.19 | 0.995 | Br 38% |
| 17 | 1.58 to 1.72 | 0.88 | 0.22 | 0.994 | Br 40% |
| 18 | 1.62 to 1.76 | 0.93 | 0.29 | 0.994 | Br 38% |
| 19 | 1.69 to 1.79 | 1.00 | 0.23 | 0.994 | Br 37% |
| 20 | 1.73 to 1.84 | 1.01 | 0.19 | 0.993 | Au 38% |
| 21 | 1.76 to 1.90 | 0.99 | 0.21 | 0.993 | Au 37% |
| 22 | 1.81 to 1.92 | 0.97 | 0.25 | 0.993 | Br 39% |
| 23 | 1.87 to 1.96 | 0.91 | 0.19 | 0.992 | Br 54% |
| 24 | 1.91 to 2.03 | 1.00 | 0.18 | 0.992 | Br 61% |
| 25 | 1.95 to 2.07 | 1.05 | 0.18 | 0.991 | Br 62% |
| 26 | 1.98 to 2.10 | 1.12 | 0.16 | 0.991 | Br 55% |
| 27 | 2.04 to 2.14 | 1.18 | 0.16 | 0.991 | Br 58% |
| 28 | 2.10 to 2.18 | 1.14 | 0.18 | 0.990 | Br 59% |
| 29 | 2.13 to 2.22 | 1.05 | 0.23 | 0.990 | Br 56% |
| 30 | 2.15 to 2.28 | 1.11 | 0.21 | 0.990 | Br 52% |
| 31 | 2.21 to 2.31 | 1.23 | 0.22 | 0.989 | Br 56% |
| 32 | 2.24 to 2.38 | 1.10 | 0.21 | 0.989 | Br 54% |
| 33 | 2.28 to 2.40 | 1.19 | 0.16 | 0.988 | Br 48% |
| 34 | 2.35 to 2.48 | 1.24 | 0.16 | 0.988 | Br 57% |
| 35 | 2.38 to 2.51 | 1.28 | 0.15 | 0.987 | Br 64% |
| 36 | 2.44 to 2.53 | 1.29 | 0.18 | 0.987 | Br 69% |
| 37 | 2.47 to 2.56 | 1.33 | 0.19 | 0.987 | Br 75% |
| 38 | 2.50 to 2.59 | 1.32 | 0.21 | 0.986 | Br 76% |
| 39 | 2.52 to 2.61 | 1.36 | 0.18 | 0.986 | Br 80% |
| 40 | 2.55 to 2.64 | 1.32 | 0.19 | 0.986 | Br 81% |
| 41 | 2.57 to 2.69 | 1.24 | 0.17 | 0.985 | Br 79% |
| 42 | 2.62 to 2.73 | 1.21 | 0.18 | 0.985 | Br 77% |
| 43 | 2.65 to 2.78 | 1.24 | 0.20 | 0.984 | Br 73% |
| 44 | 2.69 to 2.83 | 1.21 | 0.22 | 0.984 | Br 73% |
| 45 | 2.77 to 2.86 | 1.22 | 0.19 | 0.983 | Br 72% |
| 46 | 2.79 to 2.90 | 1.10 | 0.18 | 0.983 | Br 74% |
| 47 | 2.84 to 2.92 | 1.11 | 0.17 | 0.983 | Br 76% |
| 48 | 2.86 to 2.94 | 1.21 | 0.13 | 0.982 | Br 78% |
| 49 | 2.90 to 3.03 | 1.24 | 0.13 | 0.982 | Br 73% |
| 50 | 2.92 to 3.09 | 1.06 | 0.19 | 0.981 | Br 70% |
| 51 | 2.98 to 3.14 | 0.97 | 0.15 | 0.980 | Br 65% |
| 52 | 3.06 to 3.18 | 1.02 | 0.13 | 0.979 | Br 74% |
| 53 | 3.11 to 3.22 | 1.01 | 0.16 | 0.979 | Br 79% |
| 54 | 3.16 to 3.27 | 0.95 | 0.14 | 0.978 | Br 78% |
| 55 | 3.20 to 3.30 | 0.92 | 0.11 | 0.978 | Br 74% |
| 56 | 3.23 to 3.35 | 1.02 | 0.09 | 0.977 | Br 61% |
| 57 | 3.30 to 3.39 | 1.01 | 0.10 | 0.976 | Br 76% |
| 58 | 3.34 to 3.43 | 0.95 | 0.13 | 0.976 | Br 81% |
| 59 | 3.38 to 3.49 | 0.99 | 0.12 | 0.975 | Br 77% |
| 60 | 3.42 to 3.51 | 1.02 | 0.11 | 0.975 | Br 79% |
| 61 | 3.44 to 3.54 | 1.05 | 0.11 | 0.975 | Br 79% |
| 62 | 3.46 to 3.58 | 1.03 | 0.12 | 0.974 | Br 78% |
| 63 | 3.49 to 3.60 | 1.04 | 0.12 | 0.974 | Br 76% |
| 64 | 3.51 to 3.62 | 1.03 | 0.15 | 0.973 | Br 76% |
| 65 | 3.58 to 3.66 | 1.12 | 0.16 | 0.973 | Br 74% |
| 66 | 3.61 to 3.68 | 1.09 | 0.13 | 0.972 | Br 71% |
| 67 | 3.63 to 3.73 | 1.08 | 0.14 | 0.972 | Br 74% |
| 68 | 3.66 to 3.75 | 1.08 | 0.17 | 0.971 | Br 76% |
| 69 | 3.69 to 3.79 | 1.08 | 0.16 | 0.971 | Br 76% |
| 70 | 3.72 to 3.80 | 1.11 | 0.15 | 0.970 | Br 76% |
| 71 | 3.74 to 3.81 | 1.02 | 0.11 | 0.970 | Br 77% |
| 72 | 3.76 to 3.86 | 0.94 | 0.08 | 0.969 | Br 75% |
| 73 | 3.82 to 3.89 | 0.91 | 0.12 | 0.969 | Br 77% |
| 74 | 3.85 to 3.97 | 0.95 | 0.10 | 0.968 | Br 72% |
| 75 | 3.90 to 4.01 | 0.92 | 0.13 | 0.967 | Br 76% |
| 76 | 3.94 to 4.04 | 0.94 | 0.11 | 0.967 | Br 79% |
| 77 | 3.97 to 4.08 | 0.93 | 0.16 | 0.966 | Br 76% |
| 78 | 4.02 to 4.10 | 1.05 | 0.12 | 0.966 | Br 72% |
| 79 | 4.03 to 4.15 | 1.08 | 0.12 | 0.965 | Br 74% |
| 80 | 4.07 to 4.17 | 1.05 | 0.10 | 0.964 | Br 75% |
| 81 | 4.09 to 4.21 | 1.04 | 0.12 | 0.964 | Br 75% |
| 82 | 4.11 to 4.24 | 1.08 | 0.14 | 0.963 | Br 74% |
| 83 | 4.16 to 4.30 | 1.09 | 0.13 | 0.963 | Br 73% |
| 84 | 4.26 to 4.36 | 1.11 | 0.12 | 0.961 | Br 78% |
| 85 | 4.32 to 4.44 | 1.07 | 0.13 | 0.960 | Br 73% |
| 86 | 4.37 to 4.53 | 0.97 | 0.23 | 0.959 | Br 64% |
| 87 | 4.43 to 4.57 | 0.81 | 0.16 | 0.958 | Br 70% |
| 88 | 4.45 to 4.60 | 0.87 | 0.15 | 0.958 | Br 71% |
| 89 | 4.47 to 4.62 | 0.95 | 0.23 | 0.957 | Br 67% |
| 90 | 4.51 to 4.74 | 0.96 | 0.26 | 0.956 | Br 65% |
| 91 | 4.54 to 4.77 | 1.03 | 0.32 | 0.955 | Br 63% |
| 92 | 4.59 to 4.79 | 1.02 | 0.37 | 0.954 | Br 68% |
| 93 | 4.67 to 4.81 | 1.24 | 0.42 | 0.953 | Br 63% |
| 94 | 4.70 to 4.83 | 1.06 | 0.30 | 0.953 | Br 59% |
| 95 | 4.75 to 4.87 | 0.83 | 0.25 | 0.952 | Br 62% |
| 96 | 4.82 to 4.94 | 0.75 | 0.14 | 0.951 | Br 62% |
| 97 | 4.89 to 5.05 | 0.85 | 0.09 | 0.949 | Br 66% |
| 98 | 4.98 to 5.20 | 0.91 | 0.38 | 0.947 | Br 61% |
| 99 | 5.00 to 5.22 | 0.86 | 0.26 | 0.946 | Br 62% |
| 100 | 5.06 to 5.24 | 1.25 | 0.44 | 0.945 | Br 56% |
| 101 | 5.09 to 5.25 | 0.89 | 0.37 | 0.945 | Br 58% |
| 102 | 5.12 to 5.29 | 0.87 | 0.29 | 0.944 | Br 58% |
| 103 | 5.23 to 5.38 | 0.80 | 0.07 | 0.942 | Br 57% |
| 104 | 5.26 to 5.47 | 0.81 | 0.10 | 0.941 | Br 56% |
| 105 | 5.33 to 5.53 | 0.79 | 0.09 | 0.939 | Br 53% |
| 106 | 5.38 to 5.64 | 0.87 | 0.16 | 0.937 | Br 48% |
| 107 | 5.49 to 5.71 | 0.96 | 0.18 | 0.936 | Au 42% |
| 108 | 5.89 to 6.03 | 1.01 | 0.04 | 0.927 | Au 97% |

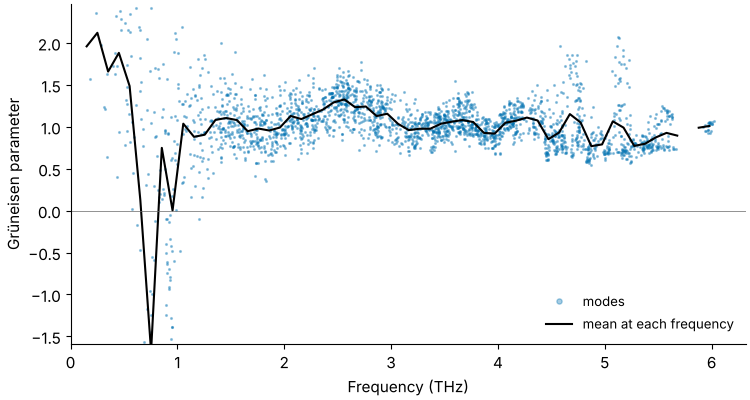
The volume Grüneisen parameters of 2,500 modes of S3 picked at random from the mesh, of which 31 lie outside the plot. A positive one softens as the crystal swells. Modes with a negative one hold 2.4% of the heat capacity at 300 K.

#### Expansion to first order

Warming at a fixed cell builds up a thermal pressure, positive in compression, whose slope with temperature is Σ c·γᵢ/V over the modes, where c is a mode's heat capacity. Letting the cell yield turns that into α = S·Σ c·γ/V. At 300 K, Cv = 2.9260 k per atom and V = 28.823 Å³ per atom, so Cv/V = 1.4016 MPa/K.

| Direction | γ, weighted by heat capacity | Thermal pressure's slope (MPa/K) | α (10⁻⁶/K) |
| --- | --- | --- | --- |
| xx | 0.736 | 1.031 | 11.56 |
| yy | 0.817 | 1.146 | 1.81 |
| zz | 1.408 | 1.973 | 32.62 |
| yz | −0.077 | −0.108 | −9.10 |
| xz | −0.098 | −0.137 | −2.69 |
| xy | 0.191 | 0.268 | 13.87 |

The first three add up to a volume coefficient of 46.0×10⁻⁶/K, and the shears are engineering strains. The tensor's principal values are −2.1, 14.6, 33.5×10⁻⁶/K. Zero-point motion alone swells the static cell by 0.36% in volume. The heat capacity at constant pressure adds T·V·α·C·α, which is 0.0522 k per atom at 300 K.

| T (K) | γ = αBV/Cv | α along a (10⁻⁶/K) | along b | along c | α volume | Volume over the static one (%) | Cp (J/(K mol of atoms)) |
| --- | --- | --- | --- | --- | --- | --- | --- |
| 30 | 0.736 | 3.13 | −2.71 | 12.62 | 11.62 | 0.368 | 6.609 |
| 40 | 0.777 | 4.71 | −2.01 | 17.08 | 18.36 | 0.383 | 9.898 |
| 50 | 0.790 | 6.05 | −0.98 | 20.44 | 24.07 | 0.405 | 12.768 |
| 75 | 0.795 | 8.33 | 1.35 | 25.38 | 33.50 | 0.478 | 17.691 |
| 100 | 0.794 | 9.58 | 2.81 | 27.73 | 38.47 | 0.569 | 20.372 |
| 125 | 0.793 | 10.30 | 3.68 | 28.97 | 41.23 | 0.669 | 21.898 |
| 150 | 0.792 | 10.73 | 4.21 | 29.69 | 42.88 | 0.774 | 22.833 |
| 200 | 0.791 | 11.20 | 4.80 | 30.45 | 44.65 | 0.993 | 23.873 |
| 250 | 0.791 | 11.43 | 5.09 | 30.81 | 45.51 | 1.219 | 24.422 |
| 300 | 0.791 | 11.56 | 5.25 | 31.01 | 45.99 | 1.448 | 24.763 |
| 350 | 0.791 | 11.64 | 5.35 | 31.13 | 46.28 | 1.678 | 25.001 |
| 400 | 0.790 | 11.69 | 5.42 | 31.21 | 46.47 | 1.910 | 25.184 |
| 450 | 0.790 | 11.73 | 5.46 | 31.26 | 46.61 | 2.143 | 25.333 |
| 500 | 0.790 | 11.75 | 5.50 | 31.30 | 46.70 | 2.376 | 25.462 |
| 600 | 0.790 | 11.79 | 5.54 | 31.36 | 46.83 | 2.844 | 25.683 |
| 700 | 0.790 | 11.81 | 5.56 | 31.39 | 46.90 | 3.313 | 25.877 |
| 800 | 0.790 | 11.82 | 5.58 | 31.41 | 46.95 | 3.782 | 26.055 |
| 900 | 0.790 | 11.83 | 5.59 | 31.42 | 46.99 | 4.252 | 26.225 |

Under 30 K the mesh is too coarse for the few modes that count. By 1000 K the strain from warming has passed 1.7% in the mean or 3% in one direction, and a theory of first order gives no value.

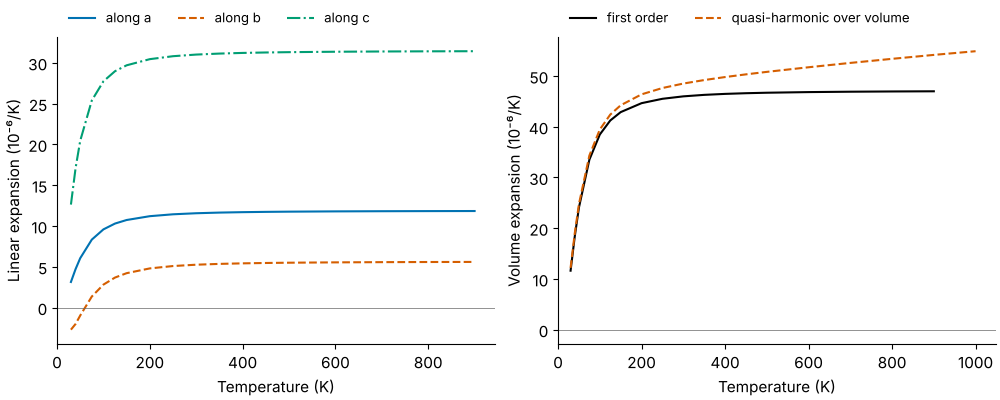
The coefficients of thermal expansion of S3, along the conventional cell's axes to first order (left) and of its volume (right). The first-order curves end before the strain from warming passes 1.7% in the mean or 3% in one direction. The quasi-harmonic curve ends where its least free energy leaves the volumes in the fit, or at 1,000 K.

#### The quasi-harmonic approximation over volume

At each of these volumes the cell's shape and the atoms were relaxed in the static potential, and the phonons were calculated again. Energies are in meV per atom, the static one being measured from the static minimum.

| Change (%) | Volume (Å³/atom) | Static energy | Static pressure (GPa) | Lowest mode (THz) | Mean (THz) | Phonons' free energy at 0 K | 300 K | 600 K | 900 K | In the fit |
| --- | --- | --- | --- | --- | --- | --- | --- | --- | --- | --- |
| −3.5 | 27.815 | 3.00 | 0.993 | 0.14 | 3.258 | 20.21 | −59.36 | −227.79 | −436.45 | no |
| −2.0 | 28.247 | 0.93 | 0.531 | 0.14 | 3.221 | 19.98 | −59.82 | −228.66 | −437.75 | yes |
| −1.0 | 28.535 | 0.22 | 0.254 | 0.13 | 3.191 | 19.79 | −60.63 | −230.25 | −440.13 | yes |
| 0.0 | 28.823 | 0.00 | 0.000 | 0.13 | 3.165 | 19.64 | −61.22 | −231.42 | −441.88 | yes |
| 1.0 | 29.112 | 0.21 | −0.228 | 0.13 | 3.142 | 19.49 | −61.81 | −232.58 | −443.61 | yes |
| 2.0 | 29.400 | 0.80 | −0.431 | 0.12 | 3.120 | 19.35 | −62.40 | −233.73 | −445.34 | yes |
| 3.5 | 29.832 | 2.33 | −0.696 | 0.12 | 3.090 | 19.17 | −63.21 | −235.33 | −447.72 | yes |
| 5.0 | 30.265 | 4.53 | −0.924 | 0.11 | 3.063 | 19.00 | −63.94 | −236.77 | −449.88 | yes |
| 7.0 | 30.841 | 8.33 | −1.169 | 0.09 | 3.026 | 18.77 | −65.19 | −239.23 | −453.55 | yes |
| 9.5 | 31.562 | 14.21 | −1.429 | 0.09 | 2.991 | 18.55 | −66.29 | −241.41 | −456.81 | yes |

Modes that are imaginary or under 0.1 THz are left out of the sums, and take their entropy with them. So the fit uses the longest run of volumes round the static one in which a real lowest mode keeps a third of its frequency, the share that is left out changes by under 0.05%, the cell relaxed, and the results lie on smooth curves.

The static energy is fitted by a third-order Birch–Murnaghan curve, which gives the calculated pressures within 0.02 GPa, and the phonons' free energy by a parabola, which misses it at 300 K by at most 0.120 meV per atom. Their sum F is least at the equilibrium volume. There B = V·∂²F/∂V², α = (∂s/∂V)/B with s the entropy, and Cp = Cv + T·V·B·α².

| T (K) | Volume (Å³/atom) | B (GPa) | α volume (10⁻⁶/K) | The same to first order | Cp (J/(K mol of atoms)) |
| --- | --- | --- | --- | --- | --- |
| 0 | 28.9281 | 23.4 | 0.0 | 0.0 | 0.000 |
| 50 | 28.9422 | 23.3 | 24.7 | 24.1 | 12.791 |
| 75 | 28.9637 | 23.1 | 34.3 | 33.5 | 17.698 |
| 100 | 28.9911 | 23.0 | 39.5 | 38.5 | 20.358 |
| 125 | 29.0209 | 22.8 | 42.4 | 41.2 | 21.864 |
| 150 | 29.0524 | 22.6 | 44.2 | 42.9 | 22.780 |
| 200 | 29.1187 | 22.3 | 46.4 | 44.6 | 23.784 |
| 250 | 29.1867 | 22.0 | 47.6 | 45.5 | 24.301 |
| 300 | 29.2571 | 21.7 | 48.5 | 46.0 | 24.610 |
| 350 | 29.3284 | 21.3 | 49.2 | 46.3 | 24.819 |
| 400 | 29.4013 | 21.0 | 49.8 | 46.5 | 24.973 |
| 450 | 29.4750 | 20.7 | 50.3 | 46.6 | 25.094 |
| 500 | 29.5496 | 20.4 | 50.8 | 46.7 | 25.195 |
| 600 | 29.7013 | 19.8 | 51.7 | 46.8 | 25.361 |
| 700 | 29.8571 | 19.2 | 52.6 | 46.9 | 25.501 |
| 800 | 30.0153 | 18.6 | 53.4 | 47.0 | 25.626 |
| 900 | 30.1777 | 18.0 | 54.2 | 47.0 | 25.743 |
| 1000 | 30.3427 | 17.5 | 54.9 | none | 25.853 |

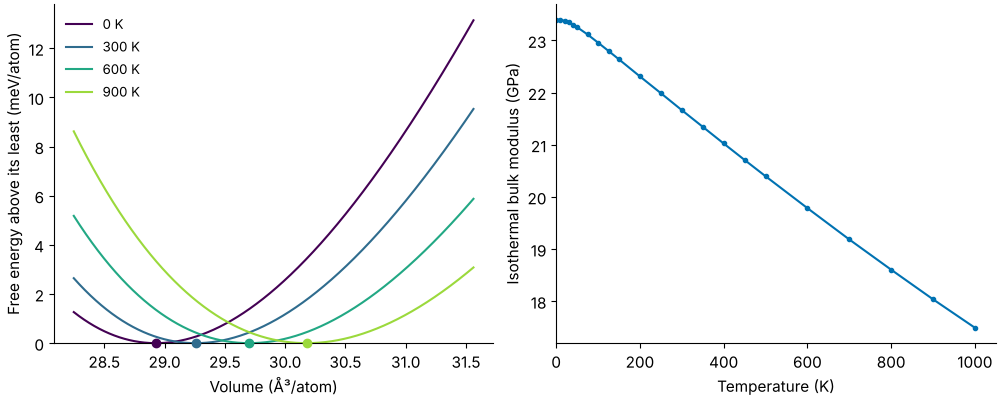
The fitted quasi-harmonic free energy of S3 against volume, each curve measured from its own lowest value, with a dot on each minimum that lies inside the range (left). The bulk modulus is the curvature at the minimum (right).

#### Error bars

The first-order calculation was repeated with a supercell of 648 atoms, a mesh of 8×8×4 and strains of ±1.0%. Its lowest mode is 0.15 THz. At 300 K the two runs give the following.

| Run | α along a (10⁻⁶/K) | along b | along c | α volume | γ = αBV/Cv | Static B (GPa) | Cp (J/(K mol of atoms)) | Entropy (J/(K mol of atoms)) |
| --- | --- | --- | --- | --- | --- | --- | --- | --- |
| Main | 11.56 | 5.25 | 31.01 | 45.99 | 0.79 | 24.10 | 24.76 | 45.26 |
| Repeated | 9.91 | 5.54 | 31.67 | 44.77 | 0.77 | 24.09 | 24.75 | 45.26 |

The fit over volume was repeated without an outer volume.

| Fit | B (GPa) | α volume (10⁻⁶/K) |
| --- | --- | --- |
| All volumes | 21.66 | 48.51 |
| Without the smallest | 21.36 | 47.56 |
| Without the largest | 21.59 | 48.63 |

| Value | Source | Arithmetic | Change |
| --- | --- | --- | --- |
| Volume expansion, first order (10⁻⁶/K) | supercell, mesh and strain | 44.77 − 45.99 | −1.22 |
| Volume expansion, first order (10⁻⁶/K) | the two theories | 48.51 − 45.99 | 2.52 |
| Volume expansion, quasi-harmonic over volume (10⁻⁶/K) | the two theories | 45.99 − 48.51 | −2.52 |
| Volume expansion, quasi-harmonic over volume (10⁻⁶/K) | the fit's range | 47.56 − 48.51 | −0.95 |
| Grüneisen parameter, αBV/Cv | supercell, mesh and strain | 0.77 − 0.79 | −0.02 |
| Grüneisen parameter, αBV/Cv | the two theories | 2.52 × 0.0172, which is BV/Cv in 10⁶ K | 0.04 |
| Cp (J/(K mol of atoms)) | supercell, mesh and strain | 24.75 − 24.76 | −0.01 |
| Cp (J/(K mol of atoms)) | the expansion's bar | 2 × 2.80/50.26 × 0.43, which is Cp − Cv; 50.26 is the sum of the principal expansions without their signs | 0.05 |
| Vibrational entropy (J/(K mol of atoms)) | supercell, mesh and strain | 45.26 − 45.26 | 0.00 |
| Static bulk modulus (GPa) | supercell, mesh and strain | 24.09 − 24.10 | −0.01 |
| Bulk modulus, quasi-harmonic over volume (GPa) | the fit's range | 21.36 − 21.66 | −0.30 |

A value's bar is the root of the sum of the squares of its changes, and at least one in the last place that is printed.

### The polymorph's values

| At 300 K | Value | Error bar | The bar covers |
| --- | --- | --- | --- |
| Volume expansion, first order (10⁻⁶/K) | 46.0 | ±2.8 | supercell, mesh and strain; the two theories |
| Volume expansion, quasi-harmonic over volume (10⁻⁶/K) | 48.5 | ±2.7 | the two theories; the fit's range |
| Grüneisen parameter, αBV/Cv | 0.79 | ±0.04 | supercell, mesh and strain; the two theories |
| Cp (J/(K mol of atoms)) | 24.76 | ±0.05 | supercell, mesh and strain; the expansion's bar |
| Vibrational entropy (J/(K mol of atoms)) | 45.26 | ±0.01 | supercell, mesh and strain |
| Static bulk modulus (GPa) | 24.1 | ±0.1 | supercell, mesh and strain |
| Bulk modulus, quasi-harmonic over volume (GPa) | 21.7 | ±0.3 | the fit's range |
| Cp (J/(g K)) | 0.215 | ±0.001 | supercell, mesh and strain; the expansion's bar |
| Debye temperature of the hot limit, from the mean square frequency (K) | 213 | not calculated | nothing |

The linear expansion of S3 at 300 K, to first order and in 10⁻⁶/K, is:

| Run | Along a | Along b | Along c | Least principal value | Middle | Greatest |
| --- | --- | --- | --- | --- | --- | --- |
| Main | 11.6 | 5.3 | 31.0 | −2.1 | 14.6 | 33.5 |
| Repeated with other settings | 9.9 | 5.5 | 31.7 | −2.4 | 14.0 | 33.2 |

As a test, six supercells were drawn from the harmonic phonons' own distribution of displacements, with zero-point motion. This is the rms force that the harmonic constants miss in them, as a share of the whole, at the first of 100, 300 and 600 K where it passes 40%. The test's supercell is smaller than the phonons', and has harmonic constants of its own. A large share need not shift an element's mean frequency much.

| T (K) | All atoms of S3 | Br | Sm | Au |
| --- | --- | --- | --- | --- |
| 600 | 39% | 38% | 41% | 39% |

No bar covers anharmonicity beyond the quasi-harmonic level or the functional's error. The potential has no spins, so magnetic order, its heat capacity and its coupling to the lattice are left out. For Sm in S3 41% of the rms force isn't harmonic at 600 K, so that element's motion is rough from there. No separate long-range electric term is added to the phonons, so the splitting of longitudinal from transverse optical modes is missing at Γ and rough near it. Values above room temperature assume that the phase survives. The electrons' heat capacity is left out.

## Thermal conductivity of the lattice of polymorph S3

The phonons here are calculated in the learned interatomic potential that was used for the structure search.

Phonons carry heat in two ways. Each mode travels as a particle until it is scattered, which gives κ = Σ c·v·v·τ/V from its heat capacity c, group velocity v and lifetime τ. Where branches lie closer together than their widths, heat also passes between them like a wave. That second part, the coherence, comes from the terms of the Green–Kubo formula that join two different branches at one wave vector, each weighted by a Lorentzian of their difference in frequency with the sum of their widths. It is negligible in simple crystals, but its share grows with temperature, and it can dominate in large or soft cells. Both need the modes' widths, and so the cubic part of the energy.

### Polymorph S3

The structure (36 atoms in the primitive cell) is at rest in the potential, and its harmonic constants come from a supercell of 1440 atoms.

#### How anharmonic it is

Six supercells were drawn at each temperature from the harmonic phonons' own distribution of displacements, with zero-point motion and without modes under 0.3 THz. The measure is the rms of the force that the harmonic constants miss, over the rms of the whole force. The test's supercell is smaller than the phonons', and has harmonic constants of its own. Perturbation theory is taken here to be rough where that passes 0.4.

| T (K) | All atoms | Br | Sm | Au |
| --- | --- | --- | --- | --- |
| 100 | 0.171 | 0.170 | 0.163 | 0.184 |
| 300 | 0.297 | 0.294 | 0.287 | 0.312 |
| 600 | 0.392 | 0.379 | 0.413 | 0.392 |

#### Third-order force constants

Each atom of the primitive cell was moved by ±0.03 Å along each axis, together with each atom within 6.60 Å of it, in a supercell of 144 atoms. That took 56,232 supercells. From the force F on a third atom, Φ = −[F(+,+) − F(+,−) − F(−,+) + F(−,−)]/(4h²), where h is the step. The constants were kept for the 33,630 ordered sets of three atoms, the first in the primitive cell, that all lie within that range of one another. They should not depend on the order of the three, and averaging over the orders changed them by 1.64%. They should also sum to zero over any one atom, since moving the whole crystal costs nothing. The cut-off breaks that rule slightly, and restoring it changed them by 1.15%.

#### Widths

A mode decays into two others, or merges with one, at a rate given by the golden rule, and its width is that rate over 2π. The sum runs over a mesh of 147 wave vectors, of which 74 are distinct, with tetrahedra for the conservation of energy. Natural isotopes add a width that doesn't depend on temperature. Widths here are full widths in THz, and a lifetime is τ = 1/(2π × width). These are the optical modes at Γ. The rule fails for a mode that is wider than its frequency, and overstates the isotopes' width in a flat branch. No separate long-range electric term is added to the phonons, so the splitting of longitudinal from transverse optical modes is missing at Γ and rough near it.

| Mode | THz | Width at 100 K | 300 K | 600 K | From isotopes | Lifetime at 300 K (ps) |
| --- | --- | --- | --- | --- | --- | --- |
| 4 | 0.57 | 0.0046 | 0.0159 | 0.0324 | 0.0000 | 9.98 |
| 5 | 0.67 | 0.0076 | 0.0245 | 0.0494 | 0.0000 | 6.49 |
| 6 | 0.74 | 0.0146 | 0.0461 | 0.0928 | 0.0000 | 3.45 |
| 7 | 0.84 | 0.0050 | 0.0169 | 0.0342 | 0.0000 | 9.41 |
| 8 | 0.90 | 0.0080 | 0.0272 | 0.0551 | 0.0000 | 5.84 |
| 9 | 0.95 | 0.0077 | 0.0248 | 0.0500 | 0.0000 | 6.41 |
| 10 | 1.21 | 0.0074 | 0.0259 | 0.0527 | 0.0001 | 6.12 |
| 11 | 1.30 | 0.0190 | 0.0613 | 0.1236 | 0.0000 | 2.59 |
| 12 | 1.32 | 0.0172 | 0.0571 | 0.1155 | 0.0001 | 2.78 |
| 13 | 1.50 | 0.0129 | 0.0428 | 0.0866 | 0.0003 | 3.69 |
| 14 | 1.57 | 0.0156 | 0.0540 | 0.1094 | 0.0002 | 2.94 |
| 15 | 1.59 | 0.0168 | 0.0553 | 0.1117 | 0.0002 | 2.87 |
| 16 | 1.63 | 0.0126 | 0.0423 | 0.0855 | 0.0004 | 3.73 |
| 17 | 1.63 | 0.0183 | 0.0608 | 0.1228 | 0.0002 | 2.61 |
| 18 | 1.71 | 0.0162 | 0.0536 | 0.1082 | 0.0004 | 2.95 |
| 19 | 1.75 | 0.0243 | 0.0789 | 0.1590 | 0.0004 | 2.01 |
| 20 | 1.77 | 0.0178 | 0.0589 | 0.1189 | 0.0003 | 2.69 |
| 21 | 1.79 | 0.0216 | 0.0697 | 0.1404 | 0.0002 | 2.28 |
| 22 | 1.90 | 0.0272 | 0.0905 | 0.1829 | 0.0009 | 1.74 |
| 23 | 1.91 | 0.0225 | 0.0750 | 0.1516 | 0.0014 | 2.08 |
| 24 | 1.93 | 0.0300 | 0.0990 | 0.1999 | 0.0008 | 1.59 |
| 25 | 2.00 | 0.0245 | 0.0825 | 0.1669 | 0.0009 | 1.91 |
| 26 | 2.02 | 0.0287 | 0.0942 | 0.1902 | 0.0008 | 1.68 |
| 27 | 2.08 | 0.0311 | 0.1023 | 0.2065 | 0.0005 | 1.55 |
| 28 | 2.11 | 0.0239 | 0.0785 | 0.1583 | 0.0002 | 2.02 |
| 29 | 2.16 | 0.0342 | 0.1103 | 0.2222 | 0.0007 | 1.43 |
| 30 | 2.18 | 0.0237 | 0.0773 | 0.1558 | 0.0003 | 2.05 |
| 31 | 2.27 | 0.0222 | 0.0735 | 0.1485 | 0.0009 | 2.14 |
| 32 | 2.29 | 0.0286 | 0.0932 | 0.1881 | 0.0004 | 1.70 |
| 33 | 2.29 | 0.0319 | 0.1041 | 0.2101 | 0.0004 | 1.52 |
| 34 | 2.45 | 0.0174 | 0.0562 | 0.1134 | 0.0017 | 2.75 |
| 35 | 2.47 | 0.0320 | 0.0992 | 0.1991 | 0.0003 | 1.60 |
| 36 | 2.48 | 0.0255 | 0.0889 | 0.1805 | 0.0009 | 1.77 |
| 37 | 2.50 | 0.0286 | 0.0910 | 0.1831 | 0.0011 | 1.73 |
| 38 | 2.53 | 0.0234 | 0.0744 | 0.1497 | 0.0011 | 2.11 |
| 39 | 2.58 | 0.0245 | 0.0773 | 0.1553 | 0.0029 | 1.99 |
| 40 | 2.61 | 0.0220 | 0.0726 | 0.1467 | 0.0010 | 2.16 |
| 41 | 2.64 | 0.0233 | 0.0740 | 0.1488 | 0.0012 | 2.12 |
| 42 | 2.72 | 0.0278 | 0.0861 | 0.1729 | 0.0010 | 1.83 |
| 43 | 2.73 | 0.0267 | 0.0847 | 0.1705 | 0.0006 | 1.86 |
| 44 | 2.77 | 0.0231 | 0.0743 | 0.1496 | 0.0008 | 2.12 |
| 45 | 2.87 | 0.0177 | 0.0565 | 0.1138 | 0.0014 | 2.75 |
| 46 | 2.90 | 0.0399 | 0.1242 | 0.2493 | 0.0021 | 1.26 |
| 47 | 2.90 | 0.0328 | 0.1017 | 0.2041 | 0.0028 | 1.52 |
| 48 | 2.92 | 0.0285 | 0.0889 | 0.1785 | 0.0018 | 1.75 |
| 49 | 3.03 | 0.0329 | 0.1032 | 0.2075 | 0.0012 | 1.52 |
| 50 | 3.06 | 0.0579 | 0.1739 | 0.3479 | 0.0007 | 0.912 |
| 51 | 3.09 | 0.0232 | 0.0736 | 0.1481 | 0.0008 | 2.14 |
| 52 | 3.14 | 0.0252 | 0.0797 | 0.1602 | 0.0011 | 1.97 |
| 53 | 3.16 | 0.0150 | 0.0493 | 0.0995 | 0.0013 | 3.15 |
| 54 | 3.23 | 0.0223 | 0.0708 | 0.1424 | 0.0033 | 2.15 |
| 55 | 3.26 | 0.0441 | 0.1336 | 0.2676 | 0.0018 | 1.18 |
| 56 | 3.31 | 0.0344 | 0.1085 | 0.2181 | 0.0002 | 1.46 |
| 57 | 3.34 | 0.0227 | 0.0720 | 0.1448 | 0.0021 | 2.15 |
| 58 | 3.37 | 0.0190 | 0.0595 | 0.1195 | 0.0034 | 2.53 |
| 59 | 3.40 | 0.0262 | 0.0803 | 0.1611 | 0.0015 | 1.94 |
| 60 | 3.42 | 0.0318 | 0.0975 | 0.1954 | 0.0009 | 1.62 |
| 61 | 3.45 | 0.0378 | 0.1145 | 0.2293 | 0.0010 | 1.38 |
| 62 | 3.49 | 0.0299 | 0.0907 | 0.1816 | 0.0026 | 1.71 |
| 63 | 3.51 | 0.0422 | 0.1262 | 0.2525 | 0.0025 | 1.24 |
| 64 | 3.58 | 0.0343 | 0.1017 | 0.2031 | 0.0008 | 1.55 |
| 65 | 3.63 | 0.0392 | 0.1169 | 0.2339 | 0.0017 | 1.34 |
| 66 | 3.65 | 0.0327 | 0.0972 | 0.1943 | 0.0017 | 1.61 |
| 67 | 3.66 | 0.0356 | 0.1063 | 0.2125 | 0.0012 | 1.48 |
| 68 | 3.72 | 0.0463 | 0.1354 | 0.2703 | 0.0020 | 1.16 |
| 69 | 3.73 | 0.0418 | 0.1231 | 0.2458 | 0.0022 | 1.27 |
| 70 | 3.77 | 0.0441 | 0.1292 | 0.2579 | 0.0024 | 1.21 |
| 71 | 3.80 | 0.0453 | 0.1324 | 0.2641 | 0.0018 | 1.19 |
| 72 | 3.83 | 0.0509 | 0.1483 | 0.2959 | 0.0014 | 1.06 |
| 73 | 3.86 | 0.0431 | 0.1265 | 0.2526 | 0.0017 | 1.24 |
| 74 | 3.89 | 0.0224 | 0.0685 | 0.1373 | 0.0057 | 2.14 |
| 75 | 3.96 | 0.0360 | 0.1051 | 0.2098 | 0.0035 | 1.47 |
| 76 | 3.97 | 0.0343 | 0.1003 | 0.2002 | 0.0020 | 1.56 |
| 77 | 4.01 | 0.0363 | 0.1071 | 0.2138 | 0.0020 | 1.46 |
| 78 | 4.02 | 0.0347 | 0.1043 | 0.2087 | 0.0008 | 1.51 |
| 79 | 4.03 | 0.0395 | 0.1161 | 0.2318 | 0.0017 | 1.35 |
| 80 | 4.07 | 0.0329 | 0.0953 | 0.1900 | 0.0031 | 1.62 |
| 81 | 4.12 | 0.0326 | 0.0943 | 0.1880 | 0.0056 | 1.59 |
| 82 | 4.13 | 0.0363 | 0.1059 | 0.2112 | 0.0022 | 1.47 |
| 83 | 4.14 | 0.0316 | 0.0913 | 0.1820 | 0.0034 | 1.68 |
| 84 | 4.31 | 0.0326 | 0.0941 | 0.1876 | 0.0046 | 1.61 |
| 85 | 4.34 | 0.0517 | 0.1509 | 0.3010 | 0.0007 | 1.05 |
| 86 | 4.39 | 0.0572 | 0.1627 | 0.3236 | 0.0028 | 0.962 |
| 87 | 4.44 | 0.0362 | 0.1026 | 0.2040 | 0.0047 | 1.48 |
| 88 | 4.46 | 0.0281 | 0.0812 | 0.1618 | 0.0046 | 1.86 |
| 89 | 4.48 | 0.0406 | 0.1161 | 0.2311 | 0.0028 | 1.34 |
| 90 | 4.51 | 0.0420 | 0.1191 | 0.2369 | 0.0029 | 1.30 |
| 91 | 4.55 | 0.0405 | 0.1149 | 0.2285 | 0.0043 | 1.34 |
| 92 | 4.59 | 0.0398 | 0.1125 | 0.2237 | 0.0034 | 1.37 |
| 93 | 4.74 | 0.0804 | 0.2342 | 0.4673 | 0.0076 | 0.658 |
| 94 | 4.80 | 0.0732 | 0.2054 | 0.4081 | 0.0025 | 0.766 |
| 95 | 4.83 | 0.0428 | 0.1196 | 0.2374 | 0.0035 | 1.29 |
| 96 | 4.89 | 0.0581 | 0.1615 | 0.3206 | 0.0050 | 0.956 |
| 97 | 5.03 | 0.0782 | 0.2161 | 0.4286 | 0.0028 | 0.727 |
| 98 | 5.21 | 0.0543 | 0.1500 | 0.2975 | 0.0067 | 1.02 |
| 99 | 5.22 | 0.0385 | 0.1060 | 0.2102 | 0.0050 | 1.43 |
| 100 | 5.23 | 0.1176 | 0.3347 | 0.6659 | 0.0023 | 0.472 |
| 101 | 5.24 | 0.0366 | 0.1003 | 0.1988 | 0.0054 | 1.51 |
| 102 | 5.28 | 0.0483 | 0.1328 | 0.2633 | 0.0084 | 1.13 |
| 103 | 5.28 | 0.0501 | 0.1374 | 0.2722 | 0.0065 | 1.11 |
| 104 | 5.35 | 0.0585 | 0.1592 | 0.3153 | 0.0091 | 0.946 |
| 105 | 5.40 | 0.0662 | 0.1798 | 0.3560 | 0.0049 | 0.862 |
| 106 | 5.49 | 0.0797 | 0.2199 | 0.4361 | 0.0045 | 0.709 |
| 107 | 5.52 | 0.0751 | 0.2077 | 0.4120 | 0.0017 | 0.760 |
| 108 | 5.99 | 0.0501 | 0.1351 | 0.2672 | 0.0000 | 1.18 |

Over the whole mesh at 300 K, with the branches numbered by frequency and the means weighted by heat capacity:

| Branch | Mean THz | Heat capacity (kJ/(m³ K)) | Mean speed (km/s) | Mean width (THz) | Particle conductivity (mW/(m K)) |
| --- | --- | --- | --- | --- | --- |
| 1 | 0.46 | 13.2 | 0.909 | 0.0130 | 71.8 |
| 2 | 0.59 | 13.2 | 0.751 | 0.0224 | 62.9 |
| 3 | 0.68 | 13.2 | 0.705 | 0.0227 | 40.8 |
| 4 | 0.74 | 13.3 | 0.538 | 0.0300 | 14.5 |
| 5 | 0.83 | 13.3 | 0.626 | 0.0296 | 16.4 |
| 6 | 0.90 | 13.3 | 0.539 | 0.0297 | 15.3 |
| 7 | 0.98 | 13.3 | 0.488 | 0.0313 | 8.4 |
| 8 | 1.05 | 13.3 | 0.583 | 0.0337 | 9.5 |
| 9 | 1.13 | 13.3 | 0.663 | 0.0372 | 15.2 |
| 10 | 1.23 | 13.3 | 0.491 | 0.0441 | 5.8 |
| 11 | 1.30 | 13.3 | 0.577 | 0.0512 | 5.7 |
| 12 | 1.38 | 13.3 | 0.483 | 0.0603 | 3.5 |
| 13 | 1.44 | 13.2 | 0.503 | 0.0636 | 3.7 |
| 14 | 1.50 | 13.2 | 0.454 | 0.0619 | 3.0 |
| 15 | 1.56 | 13.2 | 0.362 | 0.0577 | 2.0 |
| 16 | 1.61 | 13.2 | 0.451 | 0.0569 | 3.4 |
| 17 | 1.65 | 13.2 | 0.437 | 0.0528 | 3.1 |
| 18 | 1.69 | 13.2 | 0.308 | 0.0547 | 1.6 |
| 19 | 1.74 | 13.2 | 0.303 | 0.0635 | 1.3 |
| 20 | 1.78 | 13.2 | 0.310 | 0.0642 | 1.6 |
| 21 | 1.82 | 13.2 | 0.346 | 0.0645 | 2.0 |
| 22 | 1.87 | 13.2 | 0.363 | 0.0683 | 1.9 |
| 23 | 1.92 | 13.2 | 0.210 | 0.0772 | 0.6 |
| 24 | 1.96 | 13.2 | 0.343 | 0.0841 | 1.7 |
| 25 | 2.01 | 13.2 | 0.311 | 0.0855 | 1.0 |
| 26 | 2.05 | 13.2 | 0.278 | 0.0918 | 0.7 |
| 27 | 2.09 | 13.2 | 0.246 | 0.0986 | 0.6 |
| 28 | 2.14 | 13.2 | 0.265 | 0.1003 | 0.6 |
| 29 | 2.17 | 13.2 | 0.209 | 0.0999 | 0.4 |
| 30 | 2.21 | 13.2 | 0.368 | 0.0879 | 1.8 |
| 31 | 2.26 | 13.2 | 0.307 | 0.0874 | 1.0 |
| 32 | 2.29 | 13.2 | 0.250 | 0.0848 | 0.7 |
| 33 | 2.34 | 13.2 | 0.381 | 0.0821 | 1.7 |
| 34 | 2.42 | 13.1 | 0.292 | 0.0721 | 1.1 |
| 35 | 2.46 | 13.1 | 0.277 | 0.0763 | 1.0 |
| 36 | 2.49 | 13.1 | 0.233 | 0.0782 | 0.7 |
| 37 | 2.52 | 13.1 | 0.244 | 0.0806 | 0.7 |
| 38 | 2.55 | 13.1 | 0.202 | 0.0790 | 0.5 |
| 39 | 2.57 | 13.1 | 0.200 | 0.0779 | 0.6 |
| 40 | 2.59 | 13.1 | 0.202 | 0.0758 | 0.5 |
| 41 | 2.63 | 13.1 | 0.260 | 0.0739 | 0.8 |
| 42 | 2.67 | 13.1 | 0.298 | 0.0820 | 0.9 |
| 43 | 2.71 | 13.1 | 0.331 | 0.0777 | 1.3 |
| 44 | 2.76 | 13.1 | 0.345 | 0.0842 | 1.2 |
| 45 | 2.81 | 13.1 | 0.209 | 0.0888 | 0.5 |
| 46 | 2.84 | 13.1 | 0.251 | 0.0894 | 0.6 |
| 47 | 2.87 | 13.1 | 0.219 | 0.1013 | 0.5 |
| 48 | 2.91 | 13.1 | 0.189 | 0.1204 | 0.3 |
| 49 | 2.95 | 13.1 | 0.273 | 0.1116 | 0.7 |
| 50 | 3.00 | 13.1 | 0.331 | 0.1065 | 1.0 |
| 51 | 3.05 | 13.0 | 0.340 | 0.1033 | 0.9 |
| 52 | 3.12 | 13.0 | 0.289 | 0.0972 | 0.8 |
| 53 | 3.17 | 13.0 | 0.270 | 0.0887 | 0.7 |
| 54 | 3.21 | 13.0 | 0.242 | 0.0913 | 0.7 |
| 55 | 3.25 | 13.0 | 0.194 | 0.1006 | 0.4 |
| 56 | 3.29 | 13.0 | 0.278 | 0.1084 | 0.7 |
| 57 | 3.35 | 13.0 | 0.215 | 0.0956 | 0.4 |
| 58 | 3.38 | 13.0 | 0.176 | 0.0892 | 0.4 |
| 59 | 3.42 | 13.0 | 0.237 | 0.0972 | 0.7 |
| 60 | 3.45 | 13.0 | 0.218 | 0.0999 | 0.4 |
| 61 | 3.48 | 13.0 | 0.233 | 0.1028 | 0.5 |
| 62 | 3.51 | 13.0 | 0.216 | 0.1014 | 0.4 |
| 63 | 3.53 | 13.0 | 0.223 | 0.1073 | 0.4 |
| 64 | 3.56 | 13.0 | 0.280 | 0.1116 | 0.6 |
| 65 | 3.62 | 12.9 | 0.241 | 0.1239 | 0.4 |
| 66 | 3.65 | 12.9 | 0.192 | 0.1196 | 0.3 |
| 67 | 3.68 | 12.9 | 0.226 | 0.1175 | 0.4 |
| 68 | 3.71 | 12.9 | 0.255 | 0.1231 | 0.5 |
| 69 | 3.73 | 12.9 | 0.240 | 0.1247 | 0.5 |
| 70 | 3.76 | 12.9 | 0.176 | 0.1270 | 0.2 |
| 71 | 3.79 | 12.9 | 0.199 | 0.1195 | 0.3 |
| 72 | 3.82 | 12.9 | 0.182 | 0.1192 | 0.2 |
| 73 | 3.86 | 12.9 | 0.204 | 0.1175 | 0.4 |
| 74 | 3.89 | 12.9 | 0.199 | 0.1132 | 0.3 |
| 75 | 3.94 | 12.9 | 0.248 | 0.1129 | 0.5 |
| 76 | 3.97 | 12.9 | 0.196 | 0.1008 | 0.4 |
| 77 | 4.01 | 12.9 | 0.261 | 0.1030 | 0.7 |
| 78 | 4.05 | 12.8 | 0.291 | 0.1093 | 0.9 |
| 79 | 4.09 | 12.8 | 0.256 | 0.1232 | 0.5 |
| 80 | 4.13 | 12.8 | 0.209 | 0.1136 | 0.4 |
| 81 | 4.15 | 12.8 | 0.324 | 0.1176 | 0.7 |
| 82 | 4.19 | 12.8 | 0.276 | 0.1135 | 0.9 |
| 83 | 4.22 | 12.8 | 0.257 | 0.1270 | 0.5 |
| 84 | 4.33 | 12.8 | 0.225 | 0.1216 | 0.5 |
| 85 | 4.38 | 12.8 | 0.235 | 0.1495 | 0.5 |
| 86 | 4.45 | 12.8 | 0.306 | 0.1380 | 0.7 |
| 87 | 4.49 | 12.7 | 0.221 | 0.1225 | 0.4 |
| 88 | 4.52 | 12.7 | 0.226 | 0.1236 | 0.4 |
| 89 | 4.55 | 12.7 | 0.262 | 0.1350 | 0.5 |
| 90 | 4.60 | 12.7 | 0.348 | 0.1353 | 0.9 |
| 91 | 4.64 | 12.7 | 0.418 | 0.1465 | 1.1 |
| 92 | 4.68 | 12.7 | 0.328 | 0.1490 | 0.7 |
| 93 | 4.74 | 12.7 | 0.255 | 0.1749 | 0.4 |
| 94 | 4.78 | 12.7 | 0.308 | 0.1635 | 0.6 |
| 95 | 4.82 | 12.7 | 0.249 | 0.1440 | 0.4 |
| 96 | 4.87 | 12.7 | 0.262 | 0.1415 | 0.5 |
| 97 | 4.96 | 12.6 | 0.310 | 0.1679 | 0.5 |
| 98 | 5.07 | 12.6 | 0.336 | 0.1736 | 0.6 |
| 99 | 5.10 | 12.6 | 0.351 | 0.1560 | 0.7 |
| 100 | 5.14 | 12.6 | 0.287 | 0.2279 | 0.4 |
| 101 | 5.18 | 12.6 | 0.295 | 0.1626 | 0.5 |
| 102 | 5.23 | 12.6 | 0.272 | 0.1812 | 0.4 |
| 103 | 5.31 | 12.5 | 0.304 | 0.1644 | 0.5 |
| 104 | 5.37 | 12.5 | 0.383 | 0.1870 | 0.6 |
| 105 | 5.44 | 12.5 | 0.423 | 0.1711 | 0.8 |
| 106 | 5.52 | 12.5 | 0.427 | 0.2014 | 0.8 |
| 107 | 5.60 | 12.5 | 0.346 | 0.2235 | 0.5 |
| 108 | 5.97 | 12.3 | 0.173 | 0.1535 | 0.2 |

The heat capacity comes to 1.40 MJ/(m³ K), and the last column to 0.348 W/(m K). The mean mode moves at 0.32 km/s and has a width of 0.10 THz, against a mean spacing between branches of 6.03/108 = 0.056 THz. Weighted by the particle conductivity, the median speed is 1.06 km/s, the median lifetime 9.3 ps and the median mean free path 11 nm.

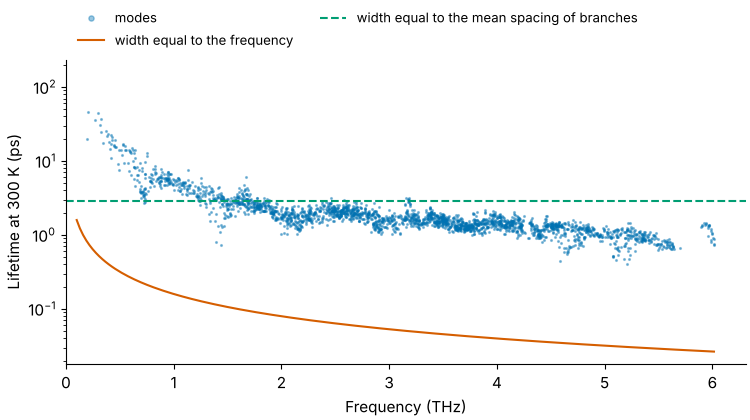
The lifetimes at 300 K of 2,500 modes of S3, picked at random from the mesh's distinct wave vectors. Modes below the dashed line overlap their neighbours, as do some above it where branches crowd. Below the solid line a mode would hardly oscillate, and none of those drawn lies there.

#### The conductivity

Conductivities are in W/(m K). x, y and z are the Cartesian axes in which the conventional cell's unit vectors are a = (1.000, 0.000, 0.000), b = (0.220, 0.976, 0.000), c = (0.052, 0.118, 0.992).

| T (K) | xx | yy | zz | yz | xz | xy | Mean as particles | Mean between branches | Mean in total | Width ÷ frequency, capped at 100%, mean by heat capacity |
| --- | --- | --- | --- | --- | --- | --- | --- | --- | --- | --- |
| 50 | 1.748 | 4.295 | 1.702 | −0.036 | −0.080 | 0.872 | 2.514 | 0.067 | 2.582 | 0.5% |
| 100 | 0.825 | 2.045 | 0.816 | −0.013 | −0.038 | 0.372 | 1.090 | 0.139 | 1.229 | 1.1% |
| 150 | 0.585 | 1.450 | 0.597 | −0.008 | −0.027 | 0.250 | 0.707 | 0.171 | 0.877 | 1.6% |
| 200 | 0.473 | 1.167 | 0.498 | −0.005 | −0.022 | 0.195 | 0.525 | 0.188 | 0.713 | 2.2% |
| 300 | 0.366 | 0.887 | 0.406 | −0.003 | −0.018 | 0.143 | 0.348 | 0.205 | 0.553 | 3.3% |
| 400 | 0.315 | 0.746 | 0.362 | −0.002 | −0.016 | 0.117 | 0.261 | 0.214 | 0.475 | 4.4% |
| 500 | 0.286 | 0.660 | 0.337 | −0.001 | −0.015 | 0.101 | 0.208 | 0.219 | 0.428 | 5.5% |
| 600 | 0.268 | 0.602 | 0.319 | 0.000 | −0.014 | 0.090 | 0.174 | 0.223 | 0.396 | 6.6% |
| 750 | 0.250 | 0.542 | 0.302 | 0.000 | −0.014 | 0.078 | 0.139 | 0.226 | 0.365 | 8.2% |
| 900 | 0.240 | 0.500 | 0.289 | 0.000 | −0.014 | 0.070 | 0.116 | 0.227 | 0.343 | 9.9% |

At 300 K the principal values are 0.326, 0.409 and 0.924, and the terms between branches give 37% of the mean. From 300 to 600 K the mean goes as T to the power −0.48, where particles with a classical heat capacity would give −1. The value at 50 K hangs on few modes, and is the least sure.

With the heat capacity C, the mean conductivity gives the diffusivity κ/C, which sets how fast a change of temperature spreads, and the effusivity √(κC), which sets how much heat a surface takes up.

| T (K) | κ (W/(m K)) | C (MJ/(m³ K)) | Diffusivity (mm²/s) | Effusivity (W √s/(m² K)) |
| --- | --- | --- | --- | --- |
| 100 | 1.23 | 1.17 | 1.05 | 1200 |
| 300 | 0.553 | 1.40 | 0.395 | 880 |
| 600 | 0.396 | 1.43 | 0.278 | 750 |

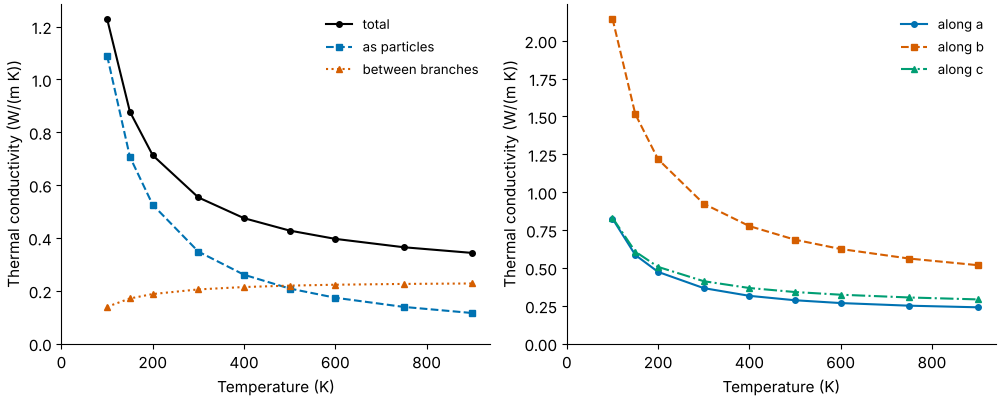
The lattice's thermal conductivity of S3, from the first run (on a mesh, with Lorentzian lines), as the mean over directions with its two parts (left), and in total along the conventional cell's axes (right).

#### Which phonons carry it

| Frequency (THz) | Particle conductivity at 300 K (mW/(m K)) |
| --- | --- |
| 0.00 to 0.30 | 28.2 |
| 0.30 to 0.60 | 124.3 |
| 0.60 to 0.90 | 68.1 |
| 0.90 to 1.21 | 34.8 |
| 1.21 to 1.51 | 20.4 |
| 1.51 to 1.81 | 14.2 |
| 1.81 to 2.11 | 8.2 |
| 2.11 to 2.41 | 6.8 |
| 2.41 to 2.71 | 7.3 |
| 2.71 to 3.01 | 4.7 |
| 3.01 to 3.32 | 4.4 |
| 3.32 to 3.62 | 4.1 |
| 3.62 to 3.92 | 3.3 |
| 3.92 to 4.22 | 5.2 |
| 4.22 to 4.52 | 2.7 |
| 4.52 to 4.82 | 4.5 |
| 4.82 to 5.12 | 2.2 |
| 5.12 to 5.43 | 2.7 |
| 5.43 to 5.73 | 1.9 |
| 5.73 to 6.03 | 0.2 |

| Mean free path up to (nm) | Share of the particle conductivity |
| --- | --- |
| 0.24 | 0.8% |
| 0.48 | 4.7% |
| 0.96 | 12.6% |
| 1.9 | 21.4% |
| 3.9 | 31.7% |
| 7.7 | 44.0% |
| 15 | 59.9% |
| 31 | 80.7% |
| 62 | 94.9% |

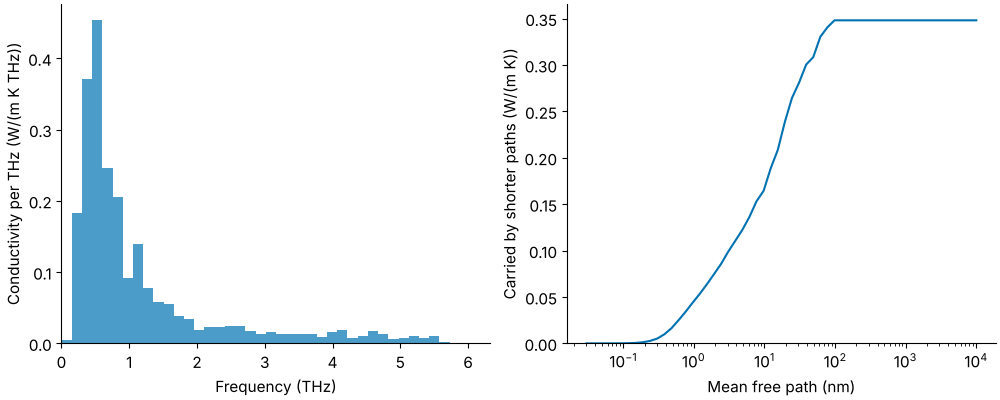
Which phonons of S3 carry the particle part of the conductivity at 300 K, by frequency (left) and accumulated over mean free path (right). Half of it comes from under 0.7 THz, and half from paths shorter than 11 nm.

Walls a distance L apart add a rate of about v/L to each mode. This is the mean conductivity with them, taking the terms between branches as unchanged, beside that of an isotopically pure crystal.

| T (K) | Large crystal | L = 10 nm | L = 30 nm | L = 100 nm | L = 1,000 nm | No isotopes |
| --- | --- | --- | --- | --- | --- | --- |
| 100 | 1.23 | 0.482 | 0.677 | 0.906 | 1.17 | 1.24 |
| 300 | 0.553 | 0.389 | 0.454 | 0.508 | 0.547 | 0.554 |
| 600 | 0.396 | 0.336 | 0.364 | 0.384 | 0.395 | 0.397 |

#### Convergence

At 300 K, as means over directions in W/(m K):

| Run | Wave vectors | Range of the constants (Å) | As particles | Between branches | Total |
| --- | --- | --- | --- | --- | --- |
| Main | 147 | 6.60 | 0.348 | 0.205 | 0.553 |
| Coarser mesh | 60 | 6.60 | 0.279 | 0.210 | 0.489 |
| Coarser mesh and shorter range | 60 | 5.40 | 0.299 | 0.209 | 0.508 |

The runs' differences give an error bar on the mean at 300 K. Where the finer mesh gives more, what a mesh misses is taken to go as its spacing.

| Source | Arithmetic | Change (W/(m K)) |
| --- | --- | --- |
| Mesh, carried on to an endless one | (0.553 − 0.489)/(∛(147/60) − 1) | 0.184 |
| Range of the constants | 0.508 − 0.489 | 0.019 |

The root of the sum of their squares is 0.185 W/(m K).

A finite mesh misses the longest sound waves, and relaxation times treat collisions that keep the crystal momentum as if they resisted the flow. Both tend to make the value too low, and leaving out four-phonon scattering and defects makes it too high.

### The polymorph's values

At 300 K the mean is 0.55 ± 0.18 W/(m K). That bar is the mean's alone, and covers the mesh and the range of the third-order constants, but those constants weren't tested against DFT for S3. It doesn't cover the harmonic supercell's size, four-phonon scattering, the shift of frequencies with temperature or defects, which may matter more.

At 300 K S3 conducts 0.366, 0.923 and 0.412 W/(m K) along its conventional axes a, b and c. Half of its particle part comes from mean free paths under 11 nm, and grains of 30 nm would bring the mean down to 0.454 W/(m K).

In S3 a coarser mesh changes the value at 300 K by −12%, so it isn't converged to better than that. This is the lattice's part alone. If it is a metal, as in the DFT that relaxed it, the electrons carry heat too and scatter the phonons, and both are left out. The potential has no spins, so magnetic order, its heat capacity and its coupling to the lattice are left out. For Sm in S3 41% of the rms force isn't harmonic at 600 K, so that element's motion is rough from there. No separate long-range electric term is added to the phonons, so the splitting of longitudinal from transverse optical modes is missing at Γ and rough near it. The values are for a perfect crystal, and assume that the phase survives at each temperature.



## Inelastic neutron scattering of polymorph S3

The phonons here are calculated in the learned interatomic potential that was used for the structure search.

A neutron that creates a phonon loses that phonon's energy, so the scattering at each momentum transfer Q maps the spectrum. For one mode of angular frequency ω and eigenvector e, the strength is |Σ b·exp(−Q·U·Q/2)·(Q·e)/√m|²·(n + 1)·ħ/(2ω). Σ runs over the primitive cell's N atoms, b is the natural element's coherent scattering length in pymatgen's table, U the atom's mean square displacement, m its mass and n the mode's occupation. The dynamical matrix is taken at Q with the atoms' positions in its phases, so e already holds the phase factor through which the atoms interfere. S(Q, E) is the sum of the strengths in an energy bin, averaged over the directions of Q, and divided by N and by the bin's width. Modes under 0.1 THz are left out.

### Polymorph S3

The phonons are the learned potential's, from a supercell of 1440 atoms. In each of 40 shells of Q, 0.25 1/Å thick, 100 vectors were drawn at random. The table gives S(Q, E) in thousandths of fm² per meV and atom, averaged over ranges of Q in 1/Å. Empty rows are skipped. Below the optical modes the scattering comes from few of the vectors, and is the least sure. Warming fills the low modes, but its thermal factor also weakens every one-phonon line, so the warm spectrum can lie under the cold one at high energies.

| Energy (meV) | 20 K, Q 0 to 2 | 20 K, Q 2 to 4 | 20 K, Q 4 to 6 | 20 K, Q 6 to 8 | 20 K, Q 8 to 10 | 300 K, Q 2 to 10 |
| --- | --- | --- | --- | --- | --- | --- |
| 0.0 to 0.6 | 0.3 | 8.7 | 24.5 | 17.3 | 261.9 | 324.1 |
| 0.6 to 1.3 | 2.9 | 59.5 | 98.2 | 176.3 | 290.5 | 818.7 |
| 1.3 to 1.9 | 4.5 | 61.0 | 97.9 | 184.7 | 322.6 | 730.3 |
| 1.9 to 2.6 | 4.7 | 74.5 | 157.7 | 272.8 | 446.5 | 892.7 |
| 2.6 to 3.2 | 8.7 | 77.8 | 197.4 | 356.0 | 520.7 | 818.2 |
| 3.2 to 3.9 | 5.7 | 60.3 | 131.4 | 268.9 | 365.4 | 548.6 |
| 3.9 to 4.5 | 3.5 | 42.2 | 110.3 | 188.8 | 270.1 | 387.7 |
| 4.5 to 5.2 | 3.3 | 37.9 | 89.4 | 160.6 | 244.5 | 313.9 |
| 5.2 to 5.8 | 2.8 | 33.4 | 86.4 | 134.6 | 224.9 | 263.2 |
| 5.8 to 6.5 | 4.0 | 39.5 | 104.7 | 173.1 | 277.2 | 300.6 |
| 6.5 to 7.1 | 3.9 | 40.3 | 102.2 | 204.6 | 291.2 | 297.1 |
| 7.1 to 7.8 | 4.2 | 43.2 | 111.9 | 198.2 | 306.3 | 288.0 |
| 7.8 to 8.4 | 4.7 | 45.9 | 122.9 | 212.0 | 325.3 | 275.8 |
| 8.4 to 9.1 | 6.0 | 50.5 | 127.5 | 235.9 | 352.5 | 284.6 |
| 9.1 to 9.7 | 3.9 | 39.0 | 90.6 | 178.6 | 274.3 | 205.0 |
| 9.7 to 10.4 | 4.4 | 39.9 | 105.8 | 185.5 | 297.6 | 208.0 |
| 10.4 to 11.0 | 8.2 | 65.8 | 164.6 | 310.7 | 451.0 | 314.5 |
| 11.0 to 11.7 | 5.1 | 37.3 | 103.5 | 181.1 | 267.4 | 179.9 |
| 11.7 to 12.3 | 6.0 | 43.3 | 111.4 | 210.3 | 322.8 | 201.3 |
| 12.3 to 13.0 | 3.4 | 23.4 | 63.4 | 107.3 | 164.3 | 103.7 |
| 13.0 to 13.6 | 5.8 | 34.0 | 89.2 | 173.8 | 266.0 | 152.1 |
| 13.6 to 14.3 | 6.2 | 35.0 | 97.7 | 187.2 | 288.7 | 158.2 |
| 14.3 to 14.9 | 6.1 | 37.1 | 97.8 | 178.4 | 286.5 | 155.1 |
| 14.9 to 15.6 | 7.4 | 42.7 | 113.7 | 204.0 | 319.2 | 171.8 |
| 15.6 to 16.2 | 5.6 | 35.7 | 94.1 | 172.0 | 265.2 | 137.1 |
| 16.2 to 16.9 | 5.2 | 31.4 | 81.8 | 152.6 | 227.5 | 115.1 |
| 16.9 to 17.5 | 5.3 | 30.2 | 81.4 | 153.6 | 223.1 | 113.5 |
| 17.5 to 18.2 | 2.6 | 14.3 | 38.5 | 70.4 | 107.5 | 52.9 |
| 18.2 to 18.8 | 3.4 | 21.9 | 56.9 | 108.6 | 166.1 | 77.7 |
| 18.8 to 19.5 | 3.5 | 18.2 | 50.4 | 88.6 | 145.2 | 66.0 |
| 19.5 to 20.1 | 3.7 | 20.5 | 56.5 | 98.8 | 145.7 | 69.8 |
| 20.1 to 20.7 | 1.6 | 9.7 | 26.0 | 46.9 | 62.8 | 31.2 |
| 20.7 to 21.4 | 2.7 | 13.4 | 37.9 | 67.6 | 92.0 | 43.9 |
| 21.4 to 22.0 | 2.1 | 13.4 | 32.8 | 59.5 | 90.5 | 39.1 |
| 22.0 to 22.7 | 1.8 | 10.0 | 24.4 | 44.6 | 62.0 | 27.7 |
| 22.7 to 23.3 | 1.5 | 6.8 | 18.3 | 33.5 | 47.5 | 20.9 |
| 23.3 to 24.0 | 0.0 | 0.4 | 0.9 | 1.3 | 2.9 | 1.0 |
| 24.0 to 24.6 | 0.3 | 0.8 | 2.7 | 4.8 | 7.8 | 3.1 |
| 24.6 to 25.3 | 0.6 | 2.2 | 5.5 | 12.2 | 20.8 | 7.7 |

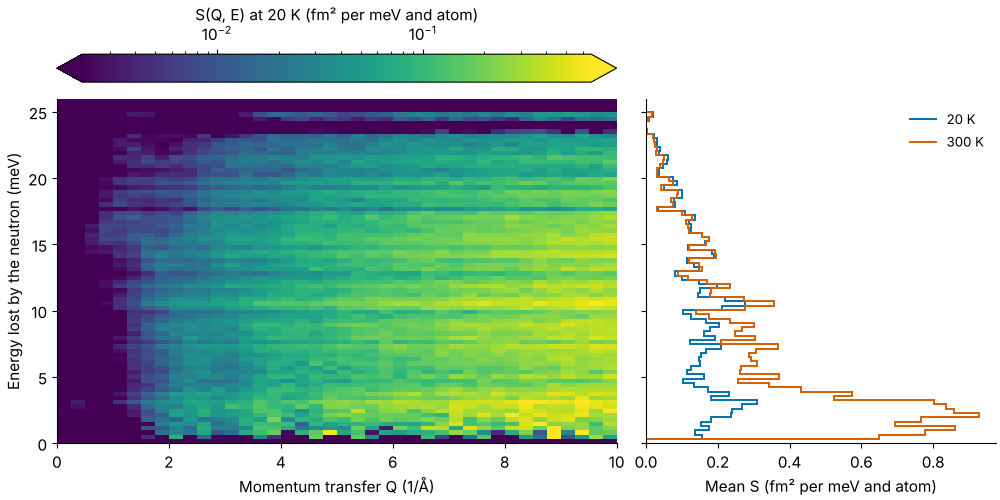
The coherent one-phonon scattering by a powder of S3 at 20 K (left, on a logarithmic scale), and its mean over Q from 2 to 10 1/Å at two temperatures (right). The speckle comes from sampling 100 vectors in each shell of Q.

These are the peaks of the mean spectrum at 20 K. A peak is a bin, 0.32 meV wide, that stands over three combined standard errors above the dip between it and any higher one. The search starts after the first bin that lies wholly above 0.1 THz, and at most the ten highest are listed.

| Energy (meV) | THz | S (fm² per meV and atom) | Standard error of S over ten batches of directions |
| --- | --- | --- | --- |
| 3.1 | 0.74 | 0.3098 | ±0.0090 |
| 3.7 | 0.90 | 0.2307 | ±0.0081 |
| 5.0 | 1.21 | 0.1626 | ±0.0044 |
| 7.3 | 1.76 | 0.2082 | ±0.0037 |
| 7.9 | 1.92 | 0.1924 | ±0.0038 |
| 8.9 | 2.16 | 0.2046 | ±0.0054 |
| 10.5 | 2.55 | 0.2755 | ±0.0042 |
| 11.8 | 2.86 | 0.1976 | ±0.0046 |
| 14.1 | 3.41 | 0.1905 | ±0.0067 |
| 15.4 | 3.72 | 0.1745 | ±0.0033 |

### Limits

As a test, six supercells were drawn from the harmonic phonons' own distribution of displacements, with zero-point motion. This is the rms force that the harmonic constants miss in them, as a share of the whole, at the first of 100, 300 and 600 K where it passes 40%. The test's supercell is smaller than the phonons', and has harmonic constants of its own. A large share need not shift an element's mean frequency much.

| T (K) | All atoms of S3 | Br | Sm | Au |
| --- | --- | --- | --- | --- |
| 600 | 39% | 38% | 41% | 39% |

The bars cover the sampling alone. Incoherent scattering, absorption, scattering by several phonons and the modes' widths are left out, as is which Q and E an instrument can reach. For Sm in S3 41% of the rms force isn't harmonic at 600 K, so that element's motion is rough from there. No separate long-range electric term is added to the phonons, so the splitting of longitudinal from transverse optical modes is missing at Γ and rough near it. Neutrons are strongly absorbed by natural Sm, and that absorption is left out. The potential has no spins, and magnetic scattering is left out. The scattering length of Sm is complex and depends on energy, and one real number is used for it.

## Powder patterns and thermal motion of polymorph S3

DFT here is VASP in r²SCAN+rVV10.

The phonons here are calculated in the learned interatomic potential that was used for the structure search.

A powder pattern is how a laboratory would recognise the phase. The lines' places follow from the cell by Bragg's law, λ = 2d sin θ, and their strengths from the structure factor F = Σ f·exp(−2π² g·U·g)·exp(2πi g·r), summed over the atoms. Here g is the reciprocal vector of length 1/d, r an atom's place, U its tensor of mean square displacements, and f its scattering strength. For X-rays f starts at the atomic number and falls with sin θ/λ, and for neutrons it's a fixed length, which doesn't grow with the atomic number. Both come from standard tables for neutral, natural atoms. The wavelength is set to λ = 1.5406 Å (copper Kα₁) throughout.

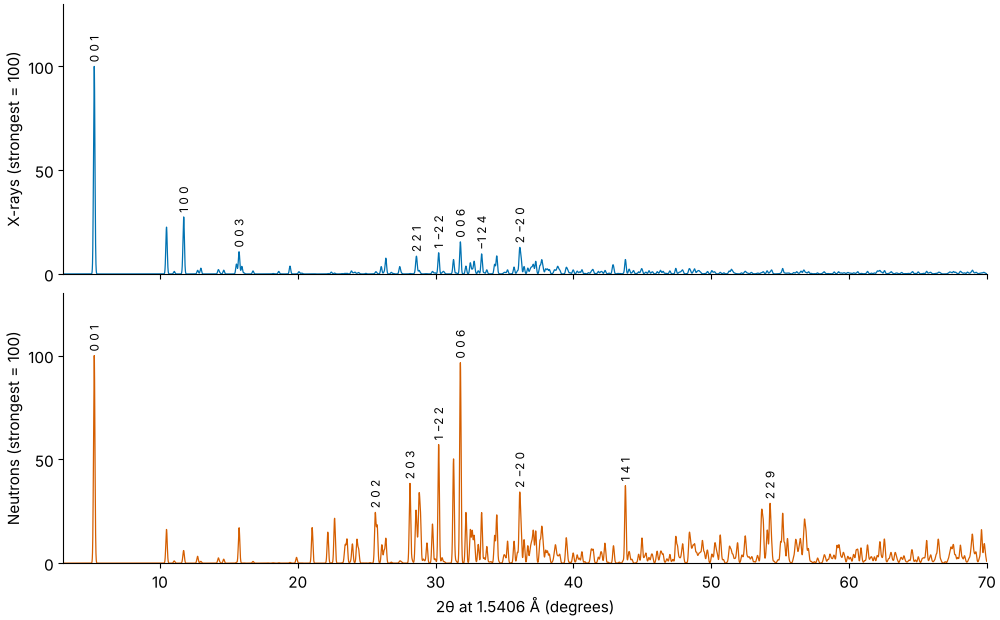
The calculated powder pattern of S3, for X-rays (top) and neutrons (bottom). Lines are given a full width of 0.12°, and some strong peaks are labelled, in the conventional cell of S3, by the reflection that adds the most at their top.

### Polymorph S3

DFT's static cell, in P-1, has a = 7.712, b = 8.258 and c = 16.843 Å, with α = 82.7°, β = 87.0° and γ = 77.3°. The thermal strain comes from the learned potential's phonons in twelve strained cells. To first order it is the elastic compliance times Σ E·γ/V, where E is a mode's energy with its zero-point part, γ its Grüneisen tensor and V the volume. At 300 K that gives 0.37%, 0.18% and 0.96% along a, b and c. The cell then has a = 7.740, b = 8.273 and c = 17.004 Å, with α = 82.9°, β = 87.0° and γ = 77.0°, which is 1.5% larger in volume. The fractional coordinates are left as DFT's.

#### Thermal motion

An atom of mass m has U = Σ E·e·e*/(m·ω²), averaged over the mesh's wave vectors and summed over the branches, where E is a mode's energy with its zero-point part and e the atom's part of its eigenvector. These come from the learned potential's harmonic phonons, on a mesh of 10×10×4. A finite mesh misses a little of the longest waves' motion. At 300 K the distinct sites have the following, in Å², with B = 8π²U for the mean.

| Element and Wyckoff letter | x | y | z | Least U | Middle | Greatest | Mean U | B |
| --- | --- | --- | --- | --- | --- | --- | --- | --- |
| Br i | 0.8195 | 0.9133 | 0.4851 | 0.0119 | 0.0178 | 0.0226 | 0.0174 | 1.38 |
| Br i | 0.8153 | 0.4171 | 0.4855 | 0.0122 | 0.0179 | 0.0230 | 0.0177 | 1.40 |
| Br i | 0.6949 | 0.3300 | 0.9873 | 0.0127 | 0.0164 | 0.0230 | 0.0174 | 1.37 |
| Br i | 0.7818 | 0.6039 | 0.8055 | 0.0152 | 0.0175 | 0.0223 | 0.0183 | 1.45 |
| Br i | 0.2212 | 0.9220 | 0.1953 | 0.0153 | 0.0170 | 0.0222 | 0.0182 | 1.44 |
| Br i | 0.7169 | 0.0041 | 0.1706 | 0.0152 | 0.0192 | 0.0215 | 0.0186 | 1.47 |
| Br i | 0.2815 | 0.4650 | 0.8318 | 0.0147 | 0.0186 | 0.0229 | 0.0187 | 1.48 |
| Br i | 0.5789 | 0.4185 | 0.6579 | 0.0159 | 0.0214 | 0.0258 | 0.0211 | 1.66 |
| Br i | 0.9335 | 0.6865 | 0.3180 | 0.0114 | 0.0169 | 0.0217 | 0.0167 | 1.32 |
| Br i | 0.4253 | 0.0794 | 0.3465 | 0.0161 | 0.0211 | 0.0227 | 0.0200 | 1.58 |
| Br i | 0.0763 | 0.8116 | 0.6805 | 0.0117 | 0.0172 | 0.0217 | 0.0169 | 1.33 |
| Sm i | 0.8341 | 0.1268 | 0.6153 | 0.0119 | 0.0132 | 0.0206 | 0.0152 | 1.20 |
| Sm i | 0.1647 | 0.3708 | 0.3843 | 0.0119 | 0.0131 | 0.0208 | 0.0153 | 1.21 |
| Sm i | 0.9497 | 0.2278 | 0.1351 | 0.0121 | 0.0131 | 0.0239 | 0.0164 | 1.29 |
| Sm i | 0.0027 | 0.7211 | 0.1368 | 0.0124 | 0.0129 | 0.0219 | 0.0157 | 1.24 |
| Au i | 0.5533 | 0.8376 | 0.9932 | 0.0136 | 0.0165 | 0.0493 | 0.0265 | 2.09 |
| Au i | 0.1447 | 0.3843 | 0.0026 | 0.0113 | 0.0148 | 0.0199 | 0.0153 | 1.21 |
| Au i | 0.1553 | 0.0407 | 0.0053 | 0.0101 | 0.0163 | 0.0174 | 0.0146 | 1.15 |

| T (K) | Mean U of Br | Mean U of Sm | Mean U of Au |
| --- | --- | --- | --- |
| 0 | 0.0024 | 0.0015 | 0.0015 |
| 100 | 0.0065 | 0.0054 | 0.0064 |
| 200 | 0.0123 | 0.0105 | 0.0126 |
| 300 | 0.0183 | 0.0157 | 0.0188 |
| 400 | 0.0243 | 0.0208 | 0.0250 |
| 600 | 0.0363 | 0.0312 | 0.0375 |
| 900 | 0.0543 | 0.0467 | 0.0562 |

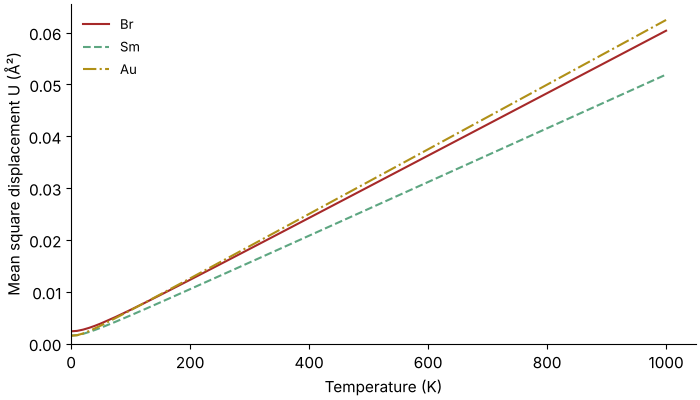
The harmonic mean square displacement along one direction in S3, averaged over directions and over each element's atoms. What remains at 0 K is zero-point motion.

#### The strongest X-ray line, worked through

For 0 0 1, d = 16.8697 Å, so 2θ = 5.23° and sin θ/λ = 0.0296 per Å. Each element's sum is over its atoms in the calculated cell of 36, and holds their phases and thermal factors.

| Element | f (electrons) | Sum, real part | Imaginary part |
| --- | --- | --- | --- |
| Br | 34.74 | −2.599 | −0.009 |
| Sm | 61.44 | −0.362 | −0.001 |
| Au | 78.59 | 5.985 | 0.025 |

Adding f times each sum gives |F| = 357.8 electrons. The line's strength is |F|² times the number of equivalent reflections, 2, times the Lorentz and polarisation factor (1 + cos²2θ)/(sin²θ·cos θ) = 956.2. Neutrons have the same form without the factor 1 + cos²2θ.

#### Lines

From 2θ = 3.1° to 70°, 364 distinct reflections reach 1% of the strongest for X-rays or for neutrons. These are the 150 strongest. Reflections that overlap are listed apart.

| h k l | d (Å) | 2θ (°) | Equivalents | X-ray F (electrons) | X-ray strength (strongest = 100) | Neutron F (fm) | Neutron strength (strongest = 100) |
| --- | --- | --- | --- | --- | --- | --- | --- |
| 0 0 1 | 16.8697 | 5.23 | 2 | 357.8 | 100.0 | 27.7 | 100.0 |
| 0 0 2 | 8.4349 | 10.48 | 2 | 341.5 | 22.6 | 22.3 | 16.2 |
| 1 0 0 | 7.5410 | 11.73 | 2 | 418.6 | 27.0 | 14.7 | 5.6 |
| 1 0 2 | 5.6924 | 15.55 | 2 | 233.9 | 4.8 | 4.9 | 0.4 |
| 0 0 3 | 5.6232 | 15.75 | 2 | 331.7 | 9.3 | 33.2 | 16.0 |
| 1 0 −2 | 5.5538 | 15.94 | 2 | 210.3 | 3.6 | 1.3 | 0.0 |
| 1 0 3 | 4.5624 | 19.44 | 2 | 261.7 | 3.8 | 6.0 | 0.3 |
| 0 0 4 | 4.2174 | 21.05 | 2 | 32.5 | 0.0 | 45.5 | 17.1 |
| 0 2 0 | 4.0047 | 22.18 | 2 | 33.7 | 0.0 | 42.5 | 13.5 |
| 1 2 1 | 3.9189 | 22.67 | 2 | 85.5 | 0.3 | 53.7 | 20.7 |
| 0 2 2 | 3.7898 | 23.45 | 2 | 53.1 | 0.1 | 33.0 | 7.3 |
| 2 0 0 | 3.7705 | 23.58 | 2 | 91.4 | 0.3 | 41.2 | 11.3 |
| 1 2 −1 | 3.7094 | 23.97 | 2 | 4.2 | 0.0 | 36.9 | 8.7 |
| 2 0 −1 | 3.6604 | 24.30 | 2 | 87.5 | 0.3 | 42.2 | 11.1 |
| 1 0 −4 | 3.6426 | 24.42 | 2 | 140.3 | 0.7 | 32.1 | 6.4 |
| 2 0 2 | 3.4745 | 25.62 | 2 | 68.0 | 0.1 | 59.8 | 20.2 |
| 0 2 −2 | 3.4669 | 25.67 | 2 | 179.4 | 1.0 | 33.6 | 6.4 |
| 0 2 3 | 3.4544 | 25.77 | 2 | 71.5 | 0.2 | 54.7 | 16.8 |
| 1 2 3 | 3.4168 | 26.06 | 2 | 340.3 | 3.5 | 5.5 | 0.2 |
| 2 0 −2 | 3.4109 | 26.10 | 2 | 68.7 | 0.1 | 40.0 | 8.7 |
| 1 2 −2 | 3.3903 | 26.27 | 2 | 169.1 | 0.8 | 32.6 | 5.7 |
| 0 0 5 | 3.3739 | 26.40 | 2 | 511.0 | 7.6 | 47.0 | 11.8 |
| 2 0 3 | 3.1682 | 28.14 | 2 | 93.4 | 0.2 | 90.1 | 38.4 |
| −1 2 2 | 3.1228 | 28.56 | 2 | 227.8 | 1.3 | 62.4 | 17.9 |
| 2 2 1 | 3.1171 | 28.61 | 2 | 541.2 | 7.2 | 44.7 | 9.2 |
| 1 0 5 | 3.1086 | 28.69 | 2 | 78.1 | 0.1 | 31.8 | 4.6 |
| 0 2 −3 | 3.0985 | 28.79 | 2 | 102.2 | 0.3 | 40.0 | 7.2 |
| 2 0 −3 | 3.0963 | 28.81 | 2 | 237.4 | 1.4 | 72.0 | 23.4 |
| 0 2 4 | 3.0860 | 28.91 | 2 | 98.9 | 0.2 | 65.2 | 19.1 |
| 1 2 −3 | 3.0379 | 29.38 | 2 | 67.4 | 0.1 | 47.1 | 9.7 |
| 2 2 −1 | 2.9979 | 29.78 | 2 | 227.0 | 1.2 | 66.5 | 18.8 |
| 1 −2 2 | 2.9545 | 30.23 | 2 | 685.9 | 10.2 | 117.6 | 57.2 |
| 2 2 3 | 2.8550 | 31.31 | 2 | 586.2 | 6.9 | 113.8 | 50.1 |
| 0 0 6 | 2.8116 | 31.80 | 2 | 889.6 | 15.4 | 160.3 | 96.6 |
| 2 0 −4 | 2.7769 | 32.21 | 2 | 423.9 | 3.4 | 80.4 | 23.7 |
| 0 2 −4 | 2.7509 | 32.52 | 2 | 536.1 | 5.3 | 66.2 | 15.8 |
| 0 2 5 | 2.7396 | 32.66 | 2 | 333.7 | 2.0 | 64.9 | 15.1 |
| 1 2 5 | 2.7286 | 32.80 | 2 | 561.2 | 5.7 | 57.8 | 11.9 |
| 1 2 −4 | 2.7043 | 33.10 | 2 | 291.1 | 1.5 | 50.7 | 9.0 |
| −1 2 4 | 2.6850 | 33.34 | 2 | 726.5 | 9.3 | 79.3 | 21.6 |
| 1 0 6 | 2.6561 | 33.72 | 2 | 339.3 | 2.0 | 48.8 | 8.0 |
| 1 0 −6 | 2.6133 | 34.29 | 2 | 517.1 | 4.4 | 62.8 | 12.9 |
| 2 2 −3 | 2.6018 | 34.44 | 2 | 725.4 | 8.6 | 84.4 | 23.1 |
| 2 0 5 | 2.5458 | 35.22 | 2 | 355.9 | 2.0 | 58.3 | 10.6 |
| 3 0 0 | 2.5137 | 35.69 | 2 | 392.0 | 2.3 | 45.6 | 6.3 |
| 3 1 −1 | 2.5126 | 35.71 | 2 | 255.7 | 1.0 | 38.0 | 4.4 |
| 3 1 2 | 2.4973 | 35.93 | 2 | 206.5 | 0.6 | 33.3 | 3.3 |
| 2 −2 0 | 2.4860 | 36.10 | 2 | 840.3 | 10.4 | 98.0 | 28.5 |
| 2 0 −5 | 2.4839 | 36.13 | 2 | 308.8 | 1.4 | 36.3 | 3.9 |
| −2 2 1 | 2.4791 | 36.21 | 2 | 410.6 | 2.5 | 57.1 | 9.6 |
| 1 −2 4 | 2.4789 | 36.21 | 2 | 550.3 | 4.4 | 42.1 | 5.2 |
| 2 3 1 | 2.4648 | 36.42 | 2 | 484.0 | 3.4 | 61.5 | 11.0 |
| 2 3 0 | 2.4473 | 36.69 | 2 | 425.6 | 2.6 | 52.9 | 8.1 |
| 0 2 6 | 2.4362 | 36.87 | 2 | 349.7 | 1.7 | 42.3 | 5.1 |
| 2 3 2 | 2.4305 | 36.95 | 2 | 409.6 | 2.4 | 49.5 | 7.0 |
| 3 0 2 | 2.4255 | 37.03 | 2 | 324.9 | 1.5 | 45.4 | 5.8 |
| 2 2 5 | 2.4214 | 37.10 | 2 | 485.8 | 3.3 | 38.9 | 4.3 |
| −2 2 2 | 2.4208 | 37.11 | 2 | 200.3 | 0.6 | 55.6 | 8.7 |
| 3 1 −2 | 2.4126 | 37.24 | 2 | 319.0 | 1.4 | 39.3 | 4.3 |
| 1 2 −5 | 2.4102 | 37.28 | 2 | 504.7 | 3.5 | 64.9 | 11.8 |
| 3 0 −2 | 2.3928 | 37.56 | 2 | 473.0 | 3.0 | 50.8 | 7.1 |
| 3 1 3 | 2.3902 | 37.60 | 2 | 284.4 | 1.1 | 37.8 | 3.9 |
| 3 2 1 | 2.3844 | 37.70 | 2 | 637.9 | 5.5 | 69.0 | 13.1 |
| 2 3 −1 | 2.3813 | 37.75 | 2 | 322.3 | 1.4 | 38.2 | 4.0 |
| 3 2 0 | 2.3773 | 37.81 | 2 | 383.4 | 2.0 | 49.9 | 6.8 |
| −1 3 1 | 2.3667 | 37.99 | 2 | 424.8 | 2.4 | 47.3 | 6.1 |
| 1 −3 0 | 2.3589 | 38.12 | 2 | 421.0 | 2.3 | 45.6 | 5.6 |
| 2 3 3 | 2.3506 | 38.26 | 2 | 335.9 | 1.5 | 39.8 | 4.2 |
| −1 3 2 | 2.3289 | 38.63 | 2 | 350.8 | 1.6 | 36.8 | 3.6 |
| 3 2 −1 | 2.3248 | 38.70 | 2 | 223.7 | 0.6 | 47.8 | 6.0 |
| 1 −3 1 | 2.3067 | 39.02 | 2 | 367.4 | 1.7 | 38.5 | 3.8 |
| 2 0 6 | 2.2812 | 39.47 | 2 | 297.2 | 1.1 | 50.7 | 6.5 |
| 3 1 −3 | 2.2808 | 39.48 | 2 | 335.6 | 1.4 | 38.1 | 3.7 |
| 2 3 4 | 2.2377 | 40.27 | 2 | 288.8 | 1.0 | 37.7 | 3.5 |
| 3 0 4 | 2.1832 | 41.32 | 2 | 330.6 | 1.2 | 46.5 | 5.0 |
| 2 3 −3 | 2.1507 | 41.98 | 2 | 275.6 | 0.8 | 41.7 | 3.9 |
| 3 0 −4 | 2.1361 | 42.28 | 2 | 320.2 | 1.1 | 58.9 | 7.8 |
| 2 3 5 | 2.1060 | 42.91 | 2 | 294.4 | 0.9 | 42.5 | 3.9 |
| 1 4 1 | 2.0663 | 43.78 | 2 | 837.9 | 6.8 | 133.1 | 37.3 |
| −1 3 5 | 2.0242 | 44.74 | 2 | 332.1 | 1.0 | 45.9 | 4.3 |
| 2 2 7 | 2.0140 | 44.97 | 2 | 278.1 | 0.7 | 50.9 | 5.2 |
| 2 3 −4 | 2.0135 | 44.99 | 2 | 339.5 | 1.0 | 55.1 | 6.1 |
| 2 3 6 | 1.9678 | 46.09 | 2 | 355.0 | 1.1 | 50.8 | 5.0 |
| 2 −2 5 | 1.9510 | 46.51 | 2 | 384.4 | 1.2 | 46.5 | 4.1 |
| −2 2 6 | 1.9152 | 47.43 | 2 | 490.8 | 1.9 | 81.8 | 12.2 |
| −3 2 2 | 1.9107 | 47.55 | 2 | 54.7 | 0.0 | 63.0 | 7.2 |
| −1 3 6 | 1.8965 | 47.93 | 2 | 373.1 | 1.1 | 52.2 | 4.9 |
| 4 0 1 | 1.8787 | 48.41 | 2 | 480.7 | 1.8 | 80.6 | 11.5 |
| 2 3 −5 | 1.8760 | 48.49 | 2 | 362.0 | 1.0 | 56.6 | 5.7 |
| 4 2 0 | 1.8716 | 48.61 | 2 | 29.9 | 0.0 | 49.8 | 4.4 |
| 4 0 −1 | 1.8685 | 48.69 | 2 | 330.8 | 0.8 | 62.4 | 6.8 |
| 3 2 −5 | 1.8647 | 48.80 | 2 | 431.4 | 1.4 | 66.1 | 7.6 |
| 4 0 2 | 1.8496 | 49.22 | 2 | 329.2 | 0.8 | 45.6 | 3.6 |
| 4 2 −1 | 1.8444 | 49.37 | 2 | 102.5 | 0.1 | 74.7 | 9.5 |
| 2 3 7 | 1.8317 | 49.74 | 2 | 364.0 | 1.0 | 47.6 | 3.8 |
| 2 0 −8 | 1.8213 | 50.04 | 2 | 269.2 | 0.5 | 44.3 | 3.3 |
| 2 −2 6 | 1.8137 | 50.26 | 2 | 291.2 | 0.6 | 68.4 | 7.8 |
| 2 2 −7 | 1.8108 | 50.35 | 2 | 21.0 | 0.0 | 53.9 | 4.8 |
| 1 −4 1 | 1.8077 | 50.44 | 2 | 45.3 | 0.0 | 46.9 | 3.6 |
| 4 0 3 | 1.8010 | 50.65 | 2 | 331.2 | 0.8 | 76.0 | 9.5 |
| −1 4 3 | 1.8003 | 50.67 | 2 | 40.7 | 0.0 | 46.5 | 3.5 |
| 4 0 −3 | 1.7743 | 51.46 | 2 | 534.0 | 1.9 | 47.0 | 3.5 |
| −1 3 7 | 1.7705 | 51.58 | 2 | 355.6 | 0.8 | 46.5 | 3.4 |
| 1 −4 2 | 1.7596 | 51.92 | 2 | 72.1 | 0.0 | 74.5 | 8.7 |
| 3 −2 4 | 1.7423 | 52.48 | 2 | 209.6 | 0.3 | 77.4 | 9.3 |
| 2 4 6 | 1.7084 | 53.60 | 2 | 262.9 | 0.4 | 62.4 | 5.8 |
| 1 −2 8 | 1.7064 | 53.67 | 2 | 167.4 | 0.2 | 115.6 | 19.9 |
| 3 4 4 | 1.7032 | 53.78 | 2 | 191.4 | 0.2 | 99.9 | 14.8 |
| 2 0 9 | 1.6953 | 54.05 | 2 | 343.5 | 0.7 | 71.4 | 7.5 |
| 4 2 5 | 1.6938 | 54.10 | 2 | 227.4 | 0.3 | 74.0 | 8.1 |
| 3 4 −2 | 1.6896 | 54.25 | 2 | 300.3 | 0.5 | 92.6 | 12.6 |
| 2 2 9 | 1.6888 | 54.28 | 2 | 94.4 | 0.1 | 100.6 | 14.8 |
| 0 0 10 | 1.6870 | 54.34 | 2 | 359.8 | 0.8 | 61.4 | 5.5 |
| −1 4 5 | 1.6855 | 54.39 | 2 | 321.6 | 0.6 | 63.1 | 5.8 |
| 1 4 7 | 1.6671 | 55.04 | 2 | 256.1 | 0.4 | 83.2 | 9.9 |
| 1 4 −5 | 1.6629 | 55.19 | 2 | 444.6 | 1.1 | 116.5 | 19.3 |
| 3 −2 5 | 1.6592 | 55.33 | 2 | 246.3 | 0.3 | 76.5 | 8.3 |
| −2 2 8 | 1.6534 | 55.53 | 2 | 37.1 | 0.0 | 90.4 | 11.5 |
| 1 0 −10 | 1.6377 | 56.12 | 2 | 163.0 | 0.1 | 81.1 | 9.1 |
| 0 4 7 | 1.6350 | 56.22 | 2 | 291.5 | 0.5 | 55.5 | 4.3 |
| 3 4 −3 | 1.6312 | 56.36 | 2 | 196.9 | 0.2 | 61.7 | 5.3 |
| 4 0 −5 | 1.6286 | 56.45 | 2 | 186.4 | 0.2 | 79.8 | 8.8 |
| 0 2 10 | 1.6226 | 56.68 | 2 | 263.7 | 0.4 | 59.9 | 4.9 |
| 2 4 7 | 1.6206 | 56.76 | 2 | 418.2 | 0.9 | 70.8 | 6.8 |
| 3 2 −7 | 1.6200 | 56.78 | 2 | 23.4 | 0.0 | 88.5 | 10.7 |
| 4 2 6 | 1.6174 | 56.88 | 2 | 329.7 | 0.6 | 92.6 | 11.7 |
| 1 2 −9 | 1.6136 | 57.03 | 2 | 229.8 | 0.3 | 53.5 | 3.9 |
| −2 4 4 | 1.5614 | 59.12 | 2 | 134.7 | 0.1 | 77.3 | 7.7 |
| 4 4 2 | 1.5586 | 59.24 | 2 | 436.0 | 0.9 | 60.2 | 4.6 |
| −4 2 2 | 1.5573 | 59.29 | 2 | 172.4 | 0.1 | 61.1 | 4.8 |
| −4 2 3 | 1.5284 | 60.53 | 2 | 187.3 | 0.2 | 62.2 | 4.8 |
| 2 0 −10 | 1.5258 | 60.64 | 2 | 458.6 | 1.0 | 64.1 | 5.1 |
| 3 0 9 | 1.5208 | 60.86 | 2 | 175.2 | 0.1 | 68.3 | 5.7 |
| 1 0 11 | 1.5102 | 61.34 | 2 | 437.2 | 0.9 | 55.6 | 3.7 |
| 0 2 11 | 1.4904 | 62.24 | 2 | 588.0 | 1.5 | 90.3 | 9.7 |
| 1 2 −10 | 1.4832 | 62.58 | 2 | 593.1 | 1.5 | 86.1 | 8.7 |
| 4 0 −7 | 1.4673 | 63.33 | 2 | 47.8 | 0.0 | 54.8 | 3.5 |
| −4 2 5 | 1.4424 | 64.56 | 2 | 260.1 | 0.3 | 59.5 | 4.0 |
| 3 −4 0 | 1.4213 | 65.64 | 2 | 555.0 | 1.2 | 95.2 | 10.0 |
| 0 0 12 | 1.4058 | 66.45 | 2 | 199.6 | 0.2 | 80.8 | 7.0 |
| 5 2 −4 | 1.4047 | 66.51 | 2 | 281.5 | 0.3 | 64.2 | 4.4 |
| −4 2 6 | 1.3902 | 67.30 | 2 | 425.8 | 0.7 | 57.5 | 3.5 |
| 1 0 12 | 1.3882 | 67.41 | 2 | 305.4 | 0.3 | 69.2 | 5.1 |
| 3 −4 2 | 1.3863 | 67.51 | 2 | 189.4 | 0.1 | 57.9 | 3.5 |
| 3 0 −10 | 1.3850 | 67.59 | 2 | 530.5 | 1.0 | 79.4 | 6.6 |
| 1 0 −12 | 1.3759 | 68.09 | 2 | 51.3 | 0.0 | 60.7 | 3.8 |
| 5 4 2 | 1.3608 | 68.95 | 2 | 585.8 | 1.2 | 95.2 | 9.3 |
| 1 6 4 | 1.3496 | 69.61 | 2 | 235.8 | 0.2 | 93.9 | 8.9 |
| 1 6 −1 | 1.3494 | 69.62 | 2 | 196.2 | 0.1 | 75.1 | 5.7 |
| 4 0 9 | 1.3460 | 69.82 | 2 | 120.1 | 0.0 | 73.4 | 5.4 |

### Limits

As a test, six supercells were drawn from the harmonic phonons' own distribution of displacements, with zero-point motion. This is the rms force that the harmonic constants miss in them, as a share of the whole, at the first of 100, 300 and 600 K where it passes 40%. The test's supercell is smaller than the phonons', and has harmonic constants of its own. A large share need not shift an element's mean frequency much.

| T (K) | All atoms of S3 | Br | Sm | Au |
| --- | --- | --- | --- | --- |
| 600 | 39% | 38% | 41% | 39% |

Texture, absorption, anomalous scattering and diffuse scattering are left out. The neutron pattern is the nuclei's alone, with no magnetic lines. Neutrons are strongly absorbed by natural Sm, and that absorption is left out. For Sm in S3 41% of the rms force isn't harmonic at 600 K, so that element's motion is rough from there. No separate long-range electric term is added to the phonons, so the splitting of longitudinal from transverse optical modes is missing at Γ and rough near it.

The cell of S3 is still the learned potential's, as DFT didn't relax it, so the peaks' shifts between the two cells are no test of either.

## Local structure and the atoms' vibrations of polymorph S3

The phonons here are calculated in the learned interatomic potential that was used for the structure search.

Total scattering and X-ray absorption fine structure see distances between atoms, blurred by vibration. Neighbours tend to move together, so the blur is less than their separate motions would give. For two atoms joined by the unit vector d, the mean square relative displacement is σ² = d·U₁·d + d·U₂·d − 2⟨(d·u₁)(d·u₂)⟩, where U is an atom's own mean square displacement and the last term is summed over all the phonons with their phases.

### Polymorph S3

The phonons are the learned potential's, from a supercell of 1440 atoms and a mesh of 10×10×4 wave vectors. Distances are those of its static structure, with no thermal expansion.

#### Near contacts

Each row is a set of contacts that symmetry makes equal, in the first shell of its two elements. Two elements are listed if their shortest distance is within 1.25 times the larger of their nearest-neighbour distances. A shell ends at the widest gap in their distances that begins within 1.35 times the shortest. σ² is in Å². The last column is the share of the two atoms' separate motion at 300 K that their moving together removes.

| Pair | Length (Å) | In the primitive cell | σ² at 20 K | σ² at 100 K | σ² at 200 K | σ² at 300 K | σ² at 450 K | σ² at 600 K | Correlation |
| --- | --- | --- | --- | --- | --- | --- | --- | --- | --- |
| Sm–Br | 2.839 | 2 | 0.0021 | 0.0026 | 0.0042 | 0.0060 | 0.0087 | 0.0115 | 82% |
| Sm–Br | 2.855 | 2 | 0.0021 | 0.0027 | 0.0044 | 0.0063 | 0.0093 | 0.0122 | 82% |
| Sm–Br | 2.893 | 2 | 0.0023 | 0.0032 | 0.0053 | 0.0077 | 0.0113 | 0.0150 | 78% |
| Sm–Br | 2.896 | 2 | 0.0022 | 0.0030 | 0.0049 | 0.0070 | 0.0103 | 0.0136 | 78% |
| Sm–Br | 2.898 | 2 | 0.0023 | 0.0033 | 0.0054 | 0.0079 | 0.0116 | 0.0153 | 77% |
| Sm–Br | 2.904 | 2 | 0.0024 | 0.0033 | 0.0056 | 0.0081 | 0.0120 | 0.0158 | 77% |
| Sm–Br | 2.909 | 2 | 0.0024 | 0.0034 | 0.0057 | 0.0083 | 0.0122 | 0.0162 | 77% |
| Sm–Br | 2.918 | 2 | 0.0023 | 0.0031 | 0.0052 | 0.0075 | 0.0110 | 0.0146 | 78% |
| Sm–Br | 2.931 | 2 | 0.0025 | 0.0035 | 0.0060 | 0.0086 | 0.0127 | 0.0169 | 77% |
| Sm–Br | 2.936 | 2 | 0.0025 | 0.0036 | 0.0061 | 0.0088 | 0.0130 | 0.0172 | 75% |
| Sm–Br | 2.941 | 2 | 0.0023 | 0.0033 | 0.0055 | 0.0079 | 0.0116 | 0.0154 | 76% |
| Sm–Br | 2.949 | 2 | 0.0024 | 0.0033 | 0.0056 | 0.0081 | 0.0119 | 0.0158 | 75% |
| Sm–Br | 2.966 | 2 | 0.0025 | 0.0036 | 0.0061 | 0.0088 | 0.0130 | 0.0173 | 74% |
| Sm–Br | 2.971 | 2 | 0.0025 | 0.0037 | 0.0063 | 0.0091 | 0.0134 | 0.0178 | 74% |
| Sm–Br | 2.998 | 2 | 0.0027 | 0.0041 | 0.0071 | 0.0104 | 0.0153 | 0.0203 | 62% |
| Sm–Br | 3.001 | 2 | 0.0026 | 0.0040 | 0.0070 | 0.0102 | 0.0151 | 0.0200 | 63% |
| Sm–Br | 3.005 | 2 | 0.0027 | 0.0041 | 0.0072 | 0.0105 | 0.0155 | 0.0206 | 62% |
| Sm–Br | 3.005 | 2 | 0.0027 | 0.0043 | 0.0075 | 0.0109 | 0.0161 | 0.0214 | 70% |
| Sm–Br | 3.007 | 2 | 0.0028 | 0.0043 | 0.0075 | 0.0110 | 0.0162 | 0.0215 | 72% |
| Sm–Br | 3.017 | 2 | 0.0028 | 0.0044 | 0.0076 | 0.0111 | 0.0165 | 0.0219 | 61% |
| Sm–Br | 3.045 | 2 | 0.0030 | 0.0052 | 0.0093 | 0.0136 | 0.0202 | 0.0268 | 62% |
| Sm–Br | 3.059 | 2 | 0.0028 | 0.0046 | 0.0081 | 0.0118 | 0.0175 | 0.0232 | 53% |
| Sm–Br | 3.065 | 2 | 0.0029 | 0.0049 | 0.0087 | 0.0128 | 0.0189 | 0.0252 | 65% |
| Sm–Br | 3.084 | 2 | 0.0029 | 0.0050 | 0.0089 | 0.0130 | 0.0193 | 0.0257 | 48% |
| Sm–Br | 3.090 | 2 | 0.0031 | 0.0054 | 0.0098 | 0.0143 | 0.0213 | 0.0282 | 62% |
| Sm–Br | 3.167 | 2 | 0.0039 | 0.0081 | 0.0151 | 0.0223 | 0.0332 | 0.0442 | 43% |
| Sm–Br | 3.183 | 2 | 0.0038 | 0.0075 | 0.0138 | 0.0204 | 0.0304 | 0.0405 | 30% |
| Sm–Br | 3.187 | 2 | 0.0038 | 0.0076 | 0.0141 | 0.0208 | 0.0310 | 0.0412 | 29% |
| Au–Br | 2.583 | 2 | 0.0020 | 0.0029 | 0.0049 | 0.0070 | 0.0104 | 0.0137 | 76% |
| Sm–Au | 2.947 | 2 | 0.0018 | 0.0030 | 0.0054 | 0.0079 | 0.0118 | 0.0156 | 75% |
| Sm–Au | 2.966 | 2 | 0.0019 | 0.0033 | 0.0059 | 0.0086 | 0.0128 | 0.0170 | 72% |
| Sm–Au | 3.016 | 2 | 0.0020 | 0.0037 | 0.0068 | 0.0100 | 0.0149 | 0.0199 | 66% |
| Sm–Au | 3.017 | 2 | 0.0021 | 0.0039 | 0.0070 | 0.0104 | 0.0154 | 0.0205 | 66% |
| Au–Au | 2.597 | 1 | 0.0010 | 0.0014 | 0.0022 | 0.0031 | 0.0045 | 0.0060 | 89% |
| Au–Au | 2.627 | 2 | 0.0011 | 0.0016 | 0.0026 | 0.0037 | 0.0055 | 0.0073 | 87% |
| Au–Au | 2.645 | 1 | 0.0011 | 0.0016 | 0.0026 | 0.0037 | 0.0054 | 0.0072 | 86% |
| Au–Au | 2.658 | 2 | 0.0012 | 0.0018 | 0.0031 | 0.0045 | 0.0066 | 0.0088 | 83% |
| Au–Au | 2.662 | 1 | 0.0013 | 0.0018 | 0.0031 | 0.0045 | 0.0067 | 0.0088 | 86% |
| Au–Au | 2.815 | 2 | 0.0017 | 0.0033 | 0.0059 | 0.0087 | 0.0130 | 0.0173 | 60% |
| Au–Au | 3.170 | 2 | 0.0032 | 0.0099 | 0.0191 | 0.0285 | 0.0427 | 0.0569 | 8% |

Where a shell is narrow, a measurement sees its thermal σ² and the static variance of its lengths added together. By kind, and split at any gap of over 0.2 Å, these are:

| Pair | Contacts in the primitive cell | Mean length (Å) | Static variance (Å²) | Thermal σ² at 20 K (Å²) | At 300 K | Range of lengths (Å) | Range of σ² at 300 K |
| --- | --- | --- | --- | --- | --- | --- | --- |
| Sm–Br | 56 | 2.990 | 0.0086 | 0.0027 | 0.0108 | 2.839 to 3.187 | 0.0060 to 0.0223 |
| Au–Br | 2 | 2.583 | 0.0000 | 0.0020 | 0.0070 | 2.583 to 2.583 | 0.0070 to 0.0070 |
| Sm–Au | 8 | 2.986 | 0.0009 | 0.0020 | 0.0092 | 2.947 to 3.017 | 0.0079 to 0.0104 |
| Au–Au from 2.60 Å | 9 | 2.678 | 0.0057 | 0.0013 | 0.0050 | 2.597 to 2.815 | 0.0031 to 0.0087 |
| Au–Au from 3.17 Å | 2 | 3.170 | 0.0000 | 0.0032 | 0.0285 | 3.170 to 3.170 | 0.0285 to 0.0285 |

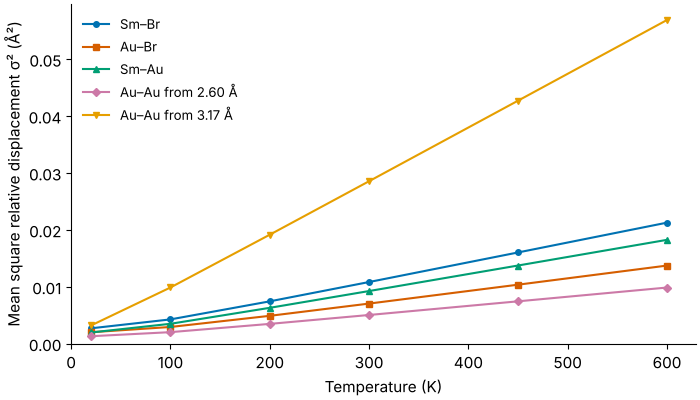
The mean σ² of each kind of near contact in S3. A stiff bond has a small value that rises slowly.

#### Pair distribution

Every pair within 13.5 Å adds a Gaussian of variance σ² at its distance. With ρᵢⱼ(r) the pairs of two elements per Å and per atom, each counted from both of its atoms, ρ the atoms per Å³ and w an element's weight, G(r) = Σ wᵢ·wⱼ·ρᵢⱼ(r)/(⟨w⟩²·r) − 4πr·ρ. Here ρ = 1/28.823. For X-rays w is taken as the atomic number, and for neutrons it is the natural element's scattering length in pymatgen's table. At 300 K, in 1/Å²:

| r (Å) | X-rays | neutrons |
| --- | --- | --- |
| 1.20 | −0.52 | −0.52 |
| 1.30 | −0.57 | −0.57 |
| 1.40 | −0.61 | −0.61 |
| 1.50 | −0.65 | −0.65 |
| 1.60 | −0.70 | −0.70 |
| 1.70 | −0.74 | −0.74 |
| 1.80 | −0.78 | −0.78 |
| 1.90 | −0.83 | −0.83 |
| 2.00 | −0.87 | −0.87 |
| 2.10 | −0.92 | −0.92 |
| 2.20 | −0.96 | −0.96 |
| 2.30 | −1.00 | −1.00 |
| 2.40 | −1.02 | −1.01 |
| 2.50 | −0.67 | −0.69 |
| 2.60 | 1.21 | 0.66 |
| 2.70 | 0.86 | 0.22 |
| 2.80 | 1.05 | −0.31 |
| 2.90 | 3.17 | 0.10 |
| 3.00 | 3.35 | 0.16 |
| 3.10 | 1.59 | −0.11 |
| 3.20 | 0.17 | −0.29 |
| 3.30 | −0.34 | −0.06 |
| 3.40 | −0.32 | 0.51 |
| 3.50 | 0.10 | 1.44 |
| 3.60 | 0.53 | 2.17 |
| 3.70 | 0.52 | 2.13 |
| 3.80 | 0.13 | 1.56 |
| 3.90 | −0.29 | 0.87 |
| 4.00 | −0.31 | 0.40 |
| 4.10 | 0.02 | 0.25 |
| 4.20 | −0.07 | 0.15 |
| 4.30 | −0.50 | −0.05 |
| 4.40 | −0.74 | −0.30 |
| 4.50 | −0.78 | −0.53 |
| 4.60 | −0.80 | −0.79 |
| 4.70 | −0.79 | −1.07 |
| 4.80 | −0.65 | −1.29 |
| 4.90 | −0.45 | −1.42 |
| 5.00 | −0.35 | −1.42 |
| 5.10 | −0.23 | −1.12 |
| 5.20 | 0.12 | −0.47 |
| 5.30 | 0.22 | 0.01 |
| 5.40 | 0.19 | 0.47 |
| 5.50 | 0.51 | 1.25 |
| 5.60 | 0.88 | 1.84 |
| 5.70 | 0.86 | 1.55 |
| 5.80 | 0.48 | 0.61 |
| 5.90 | 0.13 | −0.20 |
| 6.00 | 0.01 | −0.57 |
| 6.10 | −0.02 | −0.66 |
| 6.20 | −0.02 | −0.61 |
| 6.30 | 0.13 | −0.36 |
| 6.40 | 0.39 | 0.03 |
| 6.50 | 0.47 | 0.30 |
| 6.60 | 0.18 | 0.39 |
| 6.70 | −0.26 | 0.45 |
| 6.80 | −0.55 | 0.55 |
| 6.90 | −0.60 | 0.58 |
| 7.00 | −0.50 | 0.45 |
| 7.10 | −0.36 | 0.15 |
| 7.20 | −0.30 | −0.23 |
| 7.30 | −0.27 | −0.51 |
| 7.40 | −0.21 | −0.61 |
| 7.50 | −0.05 | −0.55 |
| 7.60 | 0.29 | −0.33 |
| 7.70 | 0.65 | −0.02 |
| 7.80 | 0.74 | 0.14 |
| 7.90 | 0.42 | −0.02 |
| 8.00 | −0.01 | −0.27 |

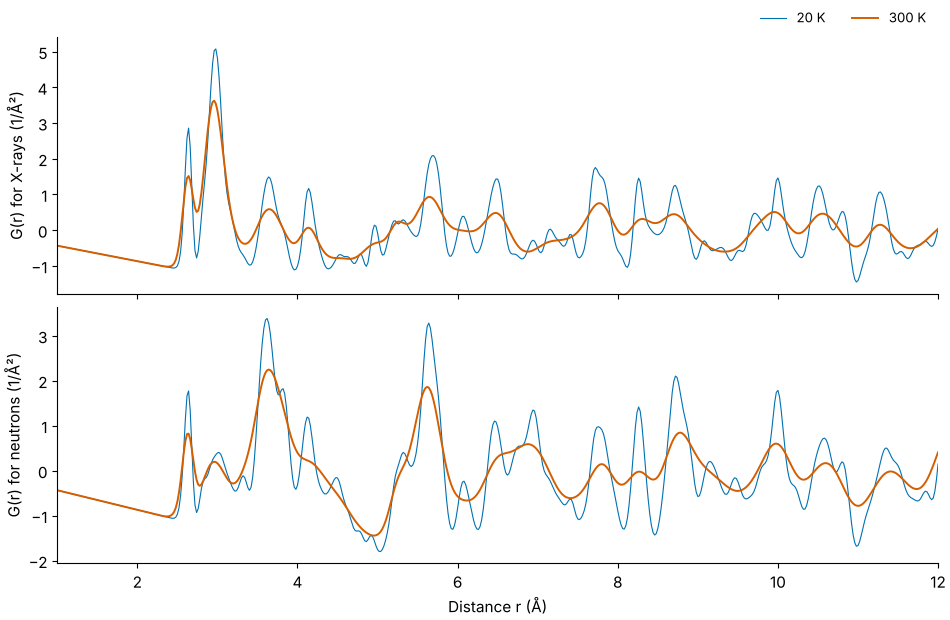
The reduced pair distribution function of S3 at 20 and 300 K, weighted for X-rays and for neutrons. The peaks' widths come from harmonic vibration alone, with no instrument's blur.

#### Kinetic energies and isotopes

An atom's kinetic energy K is half of its share of every mode's energy, and its mean force constant is its mass times its mean square angular frequency. K exceeds the classical 3kT/2 by an amount that, when hot, goes as the force constant over the mass, so among one element's sites the stiffest draws the heavy isotopes most. Modes too soft to count elsewhere are given their classical energy here. For a nominal isotope one unit heavier than the element's mean mass m, whether or not it has one, ln β = (K/kT − 3/2)/(m + 1), to first order in the mass. For the first site below at 300 K that is (39.864/25.852 − 1.5)/(79.90 + 1) = 0.52×10⁻³. Between two phases at equilibrium the difference of their 1000 ln β is the vibrational part of the fractionation, per thousand. In the heaviest elements the nucleus's size matters more.

| Element | Atoms | Nearest neighbour (Å) | K at 20 K (meV) | K at 300 K | K at 600 K | Force constant (N/m) | 1000 ln β at 300 K | At 600 K |
| --- | --- | --- | --- | --- | --- | --- | --- | --- |
| Br | 2 | 3.001 | 10.754 | 39.864 | 78.102 | 69 | 0.52 | 0.13 |
| Br | 2 | 2.998 | 10.543 | 39.820 | 78.080 | 66 | 0.50 | 0.13 |
| Br | 2 | 2.583 | 10.356 | 39.798 | 78.069 | 65 | 0.49 | 0.12 |
| Br | 2 | 2.918 | 10.175 | 39.743 | 78.041 | 62 | 0.46 | 0.12 |
| Br | 2 | 2.896 | 10.243 | 39.760 | 78.050 | 63 | 0.47 | 0.12 |
| Br | 2 | 2.839 | 10.373 | 39.805 | 78.072 | 66 | 0.49 | 0.12 |
| Br | 2 | 2.855 | 10.278 | 39.787 | 78.063 | 64 | 0.48 | 0.12 |
| Br | 2 | 2.898 | 9.863 | 39.736 | 78.038 | 61 | 0.46 | 0.12 |
| Br | 2 | 2.941 | 11.019 | 39.898 | 78.119 | 71 | 0.54 | 0.13 |
| Br | 2 | 2.893 | 10.020 | 39.760 | 78.050 | 63 | 0.47 | 0.12 |
| Br | 2 | 2.966 | 10.613 | 39.811 | 78.075 | 66 | 0.49 | 0.12 |
| Sm | 2 | 2.898 | 9.720 | 39.734 | 78.037 | 115 | 0.24 | 0.06 |
| Sm | 2 | 2.893 | 9.742 | 39.741 | 78.040 | 116 | 0.25 | 0.06 |
| Sm | 2 | 2.839 | 9.696 | 39.739 | 78.040 | 116 | 0.25 | 0.06 |
| Sm | 2 | 2.896 | 9.822 | 39.752 | 78.046 | 117 | 0.25 | 0.06 |
| Au | 2 | 2.583 | 8.117 | 39.538 | 77.939 | 120 | 0.15 | 0.04 |
| Au | 2 | 2.597 | 8.926 | 39.648 | 77.994 | 137 | 0.17 | 0.04 |
| Au | 2 | 2.645 | 8.565 | 39.548 | 77.943 | 121 | 0.15 | 0.04 |

### Limits

As a test, six supercells were drawn from the harmonic phonons' own distribution of displacements, with zero-point motion. This is the rms force that the harmonic constants miss in them, as a share of the whole, at the first of 100, 300 and 600 K where it passes 40%. The test's supercell is smaller than the phonons', and has harmonic constants of its own. A large share need not shift an element's mean frequency much.

| T (K) | All atoms of S3 | Br | Sm | Au |
| --- | --- | --- | --- | --- |
| 600 | 39% | 38% | 41% | 39% |

The motion is harmonic, so the peaks are symmetric. These values have no error bar of their own. The potential has no spins, so magnetic order, its heat capacity and its coupling to the lattice are left out. For Sm in S3 41% of the rms force isn't harmonic at 600 K, so that element's motion is rough from there. No separate long-range electric term is added to the phonons, so the splitting of longitudinal from transverse optical modes is missing at Γ and rough near it. Neutrons are strongly absorbed by natural Sm, and that absorption is left out.

## Molecular dynamics of Sm4Au3Br11, polymorph S3

Classical molecular dynamics in a learned interatomic potential, by velocity Verlet with stochastic rescaling of the velocities and of the cell, which sample the constant-temperature, constant-pressure ensemble. It asks whether the structure survives heat, where it melts, and how its atoms move. The nuclei are classical, which overstates the heat capacity and the expansion of light or stiffly bound atoms near room temperature, and understates their motion. The potential has no explicit electrons or spins. The runs last tens of picoseconds in small boxes, so surviving them shows that nothing happens quickly, and says nothing of slow decomposition.

### The box

Relaxed again in the learned potential, the cell has 36 atoms, with a = 7.712, b = 8.257 and c = 16.843 Å, α = 82.7°, β = 87.0° and γ = 77.3°. Its volume is 28.824 Å³ per atom, the same as in r²SCAN+rVV10. This is the smallest cell with its shortest edges, and all directions below refer to it.

| Atom | Element | x | y | z |
| --- | --- | --- | --- | --- |
| 1 | Br | 0.8192 | 0.9140 | 0.4850 |
| 2 | Br | 0.8151 | 0.4178 | 0.4855 |
| 3 | Br | 0.6947 | 0.3304 | 0.9873 |
| 4 | Br | 0.3053 | 0.6696 | 0.0127 |
| 5 | Br | 0.7815 | 0.6045 | 0.8055 |
| 6 | Br | 0.2185 | 0.3955 | 0.1945 |
| 7 | Br | 0.2210 | 0.9225 | 0.1953 |
| 8 | Br | 0.7790 | 0.0775 | 0.8047 |
| 9 | Br | 0.7168 | 0.0046 | 0.1706 |
| 10 | Br | 0.2832 | 0.9954 | 0.8294 |
| 11 | Br | 0.2813 | 0.4657 | 0.8317 |
| 12 | Br | 0.7187 | 0.5343 | 0.1683 |
| 13 | Br | 0.5786 | 0.4191 | 0.6578 |
| 14 | Br | 0.9333 | 0.6869 | 0.3179 |
| 15 | Br | 0.4251 | 0.0801 | 0.3464 |
| 16 | Br | 0.0761 | 0.8122 | 0.6804 |
| 17 | Br | 0.1849 | 0.5822 | 0.5145 |
| 18 | Br | 0.1808 | 0.0860 | 0.5150 |
| 19 | Br | 0.5749 | 0.9199 | 0.6536 |
| 20 | Br | 0.9239 | 0.1878 | 0.3196 |
| 21 | Br | 0.4214 | 0.5809 | 0.3422 |
| 22 | Br | 0.0667 | 0.3131 | 0.6821 |
| 23 | Sm | 0.8339 | 0.1275 | 0.6153 |
| 24 | Sm | 0.1661 | 0.8725 | 0.3847 |
| 25 | Sm | 0.1645 | 0.3714 | 0.3843 |
| 26 | Sm | 0.8355 | 0.6286 | 0.6157 |
| 27 | Sm | 0.9497 | 0.2283 | 0.1351 |
| 28 | Sm | 0.0503 | 0.7717 | 0.8649 |
| 29 | Sm | 0.0025 | 0.7215 | 0.1367 |
| 30 | Sm | 0.9975 | 0.2785 | 0.8633 |
| 31 | Au | 0.5533 | 0.8376 | 0.9932 |
| 32 | Au | 0.1449 | 0.3846 | 0.0026 |
| 33 | Au | 0.4467 | 0.1624 | 0.0068 |
| 34 | Au | 0.8551 | 0.6154 | 0.9974 |
| 35 | Au | 0.1550 | 0.0411 | 0.0052 |
| 36 | Au | 0.8450 | 0.9589 | 0.9948 |

It was repeated 3×2×1 times, which gives 216 atoms and a box 16.0 Å wide at its narrowest. The time step was 3 fs, set by the lightest atom.

### Heating until it flows

Three independent runs began at 100 K and were heated at 20 K/ps at zero pressure, with the cell free to change size and shape. The first run's table has every element. Each row is a mean over 2 ps. An element's order is the projection of its 20 strongest Bragg amplitudes on those of the crystal at rest, Re Σ F(hkl) F₀(hkl)* / Σ |F₀(hkl)|². Vibration lowers it gently, and melting takes it to 0. Its move is the mean squared shift, in Å², of its atoms' mean positions since two rows before. The order counts as lost from where its mean over the atoms stays under 0.25, which sliding layers or turning groups can bring about too. The box flows from where every element's move stays over 1.5 Å².

| T (K) | Enthalpy (meV/atom) | V (Å³/atom) | Br order | Sm order | Au order | Mean order | Br move | Sm move | Au move |
| --- | --- | --- | --- | --- | --- | --- | --- | --- | --- |
| 120 | 0.0 | 29.034 | 0.96 | 0.98 | 0.97 | 0.97 | 0.00 | 0.00 | 0.00 |
| 160 | 9.2 | 29.191 | 0.95 | 0.98 | 0.97 | 0.96 | 0.00 | 0.00 | 0.00 |
| 199 | 20.0 | 29.264 | 0.94 | 0.97 | 0.96 | 0.95 | 0.02 | 0.02 | 0.01 |
| 239 | 28.5 | 29.193 | 0.92 | 0.96 | 0.95 | 0.93 | 0.01 | 0.01 | 0.01 |
| 279 | 41.2 | 29.344 | 0.90 | 0.95 | 0.95 | 0.92 | 0.01 | 0.01 | 0.01 |
| 319 | 54.4 | 29.719 | 0.90 | 0.95 | 0.94 | 0.92 | 0.01 | 0.01 | 0.00 |
| 358 | 67.6 | 29.626 | 0.89 | 0.94 | 0.92 | 0.91 | 0.01 | 0.01 | 0.01 |
| 398 | 75.9 | 29.623 | 0.88 | 0.94 | 0.90 | 0.90 | 0.03 | 0.03 | 0.02 |
| 438 | 85.9 | 29.498 | 0.87 | 0.93 | 0.90 | 0.89 | 0.03 | 0.03 | 0.02 |
| 478 | 98.7 | 29.432 | 0.87 | 0.94 | 0.89 | 0.89 | 0.01 | 0.01 | 0.02 |
| 518 | 106.2 | 29.504 | 0.86 | 0.93 | 0.89 | 0.88 | 0.01 | 0.01 | 0.02 |
| 557 | 117.1 | 29.729 | 0.80 | 0.89 | 0.89 | 0.83 | 0.04 | 0.04 | 0.04 |
| 597 | 126.3 | 29.815 | 0.83 | 0.91 | 0.88 | 0.85 | 0.02 | 0.02 | 0.05 |
| 637 | 139.1 | 29.765 | 0.83 | 0.91 | 0.87 | 0.85 | 0.03 | 0.03 | 0.04 |
| 677 | 152.5 | 29.702 | 0.80 | 0.90 | 0.86 | 0.83 | 0.03 | 0.03 | 0.04 |
| 716 | 162.1 | 29.610 | 0.81 | 0.90 | 0.84 | 0.83 | 0.01 | 0.01 | 0.07 |
| 756 | 185.6 | 30.324 | 0.77 | 0.88 | 0.84 | 0.81 | 0.02 | 0.02 | 0.06 |
| 796 | 189.8 | 30.412 | 0.74 | 0.87 | 0.84 | 0.79 | 0.02 | 0.02 | 0.07 |
| 836 | 200.7 | 30.384 | 0.71 | 0.83 | 0.77 | 0.75 | 0.08 | 0.08 | 0.14 |
| 876 | 215.4 | 29.924 | 0.71 | 0.84 | 0.76 | 0.74 | 0.11 | 0.10 | 0.12 |
| 915 | 220.3 | 30.099 | 0.76 | 0.87 | 0.78 | 0.79 | 0.04 | 0.04 | 0.09 |
| 955 | 242.1 | 30.540 | 0.72 | 0.84 | 0.76 | 0.75 | 0.06 | 0.05 | 0.09 |
| 995 | 249.4 | 30.524 | 0.73 | 0.85 | 0.77 | 0.76 | 0.05 | 0.04 | 0.12 |
| 1035 | 260.1 | 30.720 | 0.67 | 0.82 | 0.74 | 0.72 | 0.19 | 0.09 | 0.13 |
| 1074 | 283.7 | 30.974 | 0.62 | 0.79 | 0.72 | 0.68 | 0.23 | 0.12 | 0.10 |
| 1114 | 287.2 | 31.448 | 0.58 | 0.75 | 0.76 | 0.65 | 0.24 | 0.15 | 0.10 |
| 1154 | 307.2 | 31.906 | 0.56 | 0.75 | 0.72 | 0.63 | 0.40 | 0.13 | 0.11 |
| 1194 | 342.7 | 32.106 | 0.48 | 0.68 | 0.64 | 0.55 | 0.28 | 0.26 | 0.56 |
| 1234 | 371.8 | 33.388 | 0.21 | 0.32 | 0.40 | 0.27 | 1.83 | 1.77 | 2.72 |
| 1273 | 414.9 | 33.994 | 0.09 | 0.15 | 0.25 | 0.13 | 2.54 | 2.59 | 2.87 |
| 1313 | 430.9 | 34.096 | 0.05 | 0.08 | 0.18 | 0.08 | 3.23 | 3.44 | 5.24 |
| 1353 | 432.9 | 34.534 | 0.03 | 0.09 | 0.24 | 0.08 | 4.29 | 3.15 | 7.61 |
| 1393 | 443.1 | 35.117 | 0.02 | 0.00 | 0.11 | 0.03 | 6.20 | 4.14 | 7.55 |
| 1433 | 460.5 | 35.882 | 0.01 | 0.03 | 0.12 | 0.03 | 7.21 | 5.32 | 10.10 |
| 1472 | 467.5 | 36.213 | 0.03 | -0.02 | 0.10 | 0.03 | 7.01 | 6.87 | 12.81 |

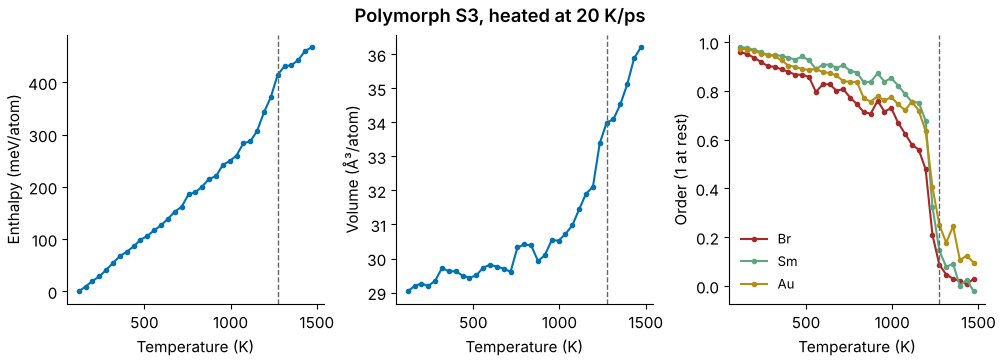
The enthalpy (from the first point), volume and each element's order as polymorph S3 is heated at 20 K/ps in the learned potential. The dashed line, at 1273 K, is where the order's mean over the atoms falls under 0.25 for good.

Heated at 20 K/ps, the crystal lost its order at about 1273 K, and all its atoms flowed from about 1234 K. A perfect crystal with no surface superheats at this rate, so it would melt below where it flowed.

Another run, with the order's mean over the atoms, and the least move among the elements:

| T (K) | Enthalpy (meV/atom) | V (Å³/atom) | Mean order | Move |
| --- | --- | --- | --- | --- |
| 120 | 0.0 | 28.885 | 0.96 | 0.00 |
| 160 | 9.1 | 28.884 | 0.95 | 0.01 |
| 199 | 20.1 | 28.994 | 0.94 | 0.01 |
| 239 | 29.6 | 29.089 | 0.93 | 0.01 |
| 279 | 41.7 | 29.399 | 0.91 | 0.02 |
| 319 | 53.6 | 29.085 | 0.90 | 0.01 |
| 358 | 60.8 | 29.362 | 0.88 | 0.02 |
| 398 | 73.8 | 29.544 | 0.87 | 0.01 |
| 438 | 82.8 | 29.622 | 0.89 | 0.02 |
| 478 | 91.9 | 29.483 | 0.88 | 0.04 |
| 518 | 105.5 | 29.766 | 0.86 | 0.02 |
| 557 | 124.7 | 30.029 | 0.85 | 0.04 |
| 597 | 138.9 | 29.717 | 0.84 | 0.02 |
| 637 | 134.5 | 29.672 | 0.82 | 0.10 |
| 677 | 146.0 | 29.717 | 0.83 | 0.06 |
| 716 | 160.6 | 29.393 | 0.78 | 0.02 |
| 756 | 176.5 | 30.033 | 0.74 | 0.17 |
| 796 | 182.2 | 30.038 | 0.80 | 0.10 |
| 836 | 193.6 | 29.823 | 0.76 | 0.25 |
| 876 | 206.8 | 30.017 | 0.79 | 0.03 |
| 915 | 212.7 | 30.054 | 0.80 | 0.13 |
| 955 | 225.4 | 29.947 | 0.77 | 0.02 |
| 995 | 232.7 | 29.800 | 0.74 | 0.06 |
| 1035 | 252.4 | 30.082 | 0.64 | 0.10 |
| 1074 | 262.5 | 30.599 | 0.51 | 0.42 |
| 1114 | 290.6 | 30.852 | 0.48 | 0.66 |
| 1154 | 323.5 | 31.518 | 0.37 | 1.69 |
| 1194 | 335.3 | 32.420 | 0.17 | 3.18 |
| 1234 | 353.4 | 32.269 | 0.11 | 1.54 |
| 1273 | 403.4 | 33.419 | 0.09 | 1.54 |
| 1313 | 416.8 | 35.217 | 0.08 | 2.87 |
| 1353 | 437.9 | 35.593 | 0.06 | 3.91 |

Another run, with the order's mean over the atoms, and the least move among the elements:

| T (K) | Enthalpy (meV/atom) | V (Å³/atom) | Mean order | Move |
| --- | --- | --- | --- | --- |
| 120 | 0.0 | 29.039 | 0.97 | 0.00 |
| 160 | 9.7 | 29.048 | 0.96 | 0.01 |
| 199 | 21.0 | 29.116 | 0.95 | 0.01 |
| 239 | 32.2 | 29.086 | 0.94 | 0.00 |
| 279 | 42.4 | 29.314 | 0.92 | 0.01 |
| 319 | 51.5 | 29.354 | 0.93 | 0.01 |
| 358 | 63.7 | 29.387 | 0.92 | 0.00 |
| 398 | 72.0 | 29.574 | 0.91 | 0.01 |
| 438 | 85.3 | 29.346 | 0.88 | 0.02 |
| 478 | 96.0 | 29.441 | 0.89 | 0.04 |
| 518 | 109.6 | 29.265 | 0.86 | 0.04 |
| 557 | 115.5 | 29.228 | 0.76 | 0.14 |
| 597 | 122.9 | 29.255 | 0.82 | 0.01 |
| 637 | 133.7 | 29.528 | 0.83 | 0.10 |
| 677 | 139.1 | 29.474 | 0.81 | 0.11 |
| 716 | 156.0 | 29.722 | 0.81 | 0.03 |
| 756 | 180.0 | 30.077 | 0.78 | 0.13 |
| 796 | 194.5 | 30.071 | 0.72 | 0.15 |
| 836 | 199.7 | 30.383 | 0.75 | 0.12 |
| 876 | 221.4 | 30.451 | 0.75 | 0.06 |
| 915 | 224.7 | 30.893 | 0.73 | 0.05 |
| 955 | 231.3 | 30.934 | 0.69 | 0.21 |
| 995 | 248.3 | 30.775 | 0.68 | 0.13 |
| 1035 | 247.5 | 30.019 | 0.45 | 0.83 |
| 1074 | 267.3 | 30.449 | 0.59 | 0.05 |
| 1114 | 291.6 | 30.849 | 0.65 | 0.47 |
| 1154 | 305.6 | 31.401 | 0.60 | 0.14 |
| 1194 | 320.0 | 31.567 | 0.52 | 0.28 |
| 1234 | 324.8 | 31.141 | 0.50 | 0.36 |
| 1273 | 325.7 | 31.016 | 0.63 | 0.27 |
| 1313 | 361.0 | 31.947 | 0.49 | 0.74 |
| 1353 | 410.2 | 33.241 | 0.17 | 1.93 |
| 1393 | 454.5 | 35.058 | 0.07 | 3.64 |
| 1433 | 468.6 | 35.857 | 0.03 | 5.88 |
| 1472 | 490.7 | 36.720 | 0.01 | 6.01 |
| 1512 | 523.9 | 37.480 | 0.02 | 6.62 |
| 1552 | 529.7 | 38.367 | 0.02 | 9.40 |

Read in the same way, the runs give:

| Run | Order lost (K) | Flows (K) |
| --- | --- | --- |
| 1 | 1273 | 1234 |
| 2 | 1194 | 1154 |
| 3 | 1353 | 1353 |

Over 3 independent heating runs the order was lost at 1273 ± 46 K. That error is the runs' scatter, and leaves out the potential's own. It is the standard error of the mean, or half the step between rows if that is larger.

### The crystal beside its own melt

A second copy of the box was melted, and cooled to 920 K. That melt and the crystal were each followed there for 8 ps at zero pressure. The enthalpy is from the crystal at rest. Errors are from five blocks, and are doubled, since blocks so short are correlated.

|  | Enthalpy (meV/atom) | V (Å³/atom) |
| --- | --- | --- |
| Crystal | 258.3 ± 7.7 | 30.601 ± 0.217 |
| Melt | 325.6 ± 4.2 | 34.455 ± 0.306 |

So the heat of melting at that temperature is 325.6 − 258.3 = 67 ± 9 meV per atom, and the volume changes by 34.455/30.601 − 1 = 13%. A melt that is thick at that temperature may not have had time to settle, which those errors leave out.

A surface takes away the barrier to melting, so such a melt was stacked on a slab of the crystal 44.3 Å thick, cut across the a axis where that leaves the least dipole. That gave 648 atoms, 71.3 Å long, with two interfaces of 294 Å². Copies settled for 4 ps at each temperature and then ran for 40 ps at zero pressure. Melting takes up heat and freezing gives it out, so the enthalpy shows which side grows. The table has it in meV per atom, from the mean of each run's first three values.

| Time (ps) | 740 K | 830 K | 920 K | 1010 K | 1100 K | 1190 K |
| --- | --- | --- | --- | --- | --- | --- |
| 1 | -6.1 | -1.7 | 3.6 | 0.9 | -4.7 | 0.0 |
| 3 | 2.2 | -1.7 | -1.9 | -1.6 | 2.1 | -0.9 |
| 5 | 3.9 | 3.4 | -1.7 | 0.8 | 2.6 | 0.9 |
| 7 | -1.7 | 1.2 | -3.2 | 6.9 | 3.6 | 1.6 |
| 9 | -5.1 | -9.2 | -2.4 | 5.3 | 5.5 | 6.5 |
| 11 | -9.2 | -4.3 | -4.1 | 5.4 | 11.0 | 10.8 |
| 13 | -10.2 | -0.9 | -0.8 | 7.4 | 19.1 | 2.9 |
| 15 | -12.1 | -1.4 | -1.6 | 17.5 | 20.3 | 6.3 |
| 17 | -12.8 | -4.0 | -5.8 | 23.4 | 20.2 | 19.7 |
| 19 | -16.0 | -5.4 | -1.8 | 26.5 | 17.7 | 21.7 |
| 21 | -13.4 | 1.0 | -0.6 | 26.6 | 13.0 | 19.5 |
| 23 | -10.6 | -5.6 | -4.2 | 29.6 | 21.2 | 16.1 |
| 25 | -12.3 | -7.1 | 1.4 | 25.8 | 8.8 | 19.4 |
| 27 | -3.2 | -3.9 | -7.2 | 25.3 | 20.1 | 27.0 |
| 29 | -7.6 | -7.6 | -7.7 | 27.6 | 9.4 | 22.5 |
| 31 | -4.9 | -13.6 | 2.4 | 22.9 | 12.8 | 20.4 |
| 33 | -11.7 | -11.8 | -5.7 | 18.0 | 15.9 | 15.2 |
| 35 | -12.7 | -15.6 | -1.8 | 25.7 | 18.0 | 26.6 |
| 37 | -9.4 | -15.5 | -0.8 | 22.4 | 19.9 | 16.6 |
| 39 | -12.4 | -13.2 | -0.4 | 21.4 | 14.0 | 19.3 |

The mean of the last three values, over the heat of melting of 67 meV per atom, is the run's rise, which is about the share of the box that melted between those times. It misses what melted sooner, so it can be small in a hot run whose slab has gone. Its error is from the scatter between successive values, taken 1.6 times since they are correlated. The table also gives the share of each element's atoms in the slab that ended within 1.5 Å of where they began, and the share of the melt's atoms within 0.7 Å of the crystal's lattice, carried on beyond its faces, at the start and at the end. A run melts if its rise is over 6% and over twice its error. If instead no element kept 30% of its places, its slab counts as gone, by melting while it settled, provided that a colder run melted. Otherwise it has only left its places, as sliding would do too. It grows if half the melt ends on the lattice, or if the enthalpy fell by 6% and the share on the lattice rose by 10 points, since a cold melt also gives out heat by relaxing.

| T (K) | Rise (%) | Br kept (%) | Sm kept (%) | Au kept (%) | Melt on the lattice (%) | Verdict |
| --- | --- | --- | --- | --- | --- | --- |
| 740 | -17 ± 6 | 66 | 67 | 60 | 3 to 3 | steady |
| 830 | -22 ± 6 | 67 | 67 | 64 | 2 to 2 | steady |
| 920 | -2 ± 6 | 83 | 81 | 78 | 3 to 2 | steady |
| 1010 | 34 ± 6 | 16 | 17 | 7 | 2 to 0 | melts |
| 1100 | 26 ± 8 | 3 | 2 | 3 | 2 to 2 | melts |
| 1190 | 31 ± 8 | 2 | 1 | 0 | 1 to 1 | melts |

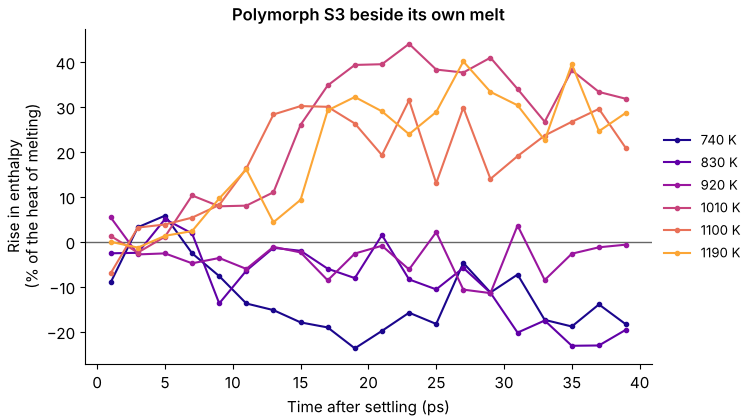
The enthalpy of a box of polymorph S3 and its melt against time, at 6 temperatures, from each run's start and as a share of the heat of melting. A rising line is melting, and a falling one is growth or a relaxing melt. A level line is a slab that neither melts nor grows, or one that has already gone.

Beside its own melt it melted from 1010 K, and at 920 K did not clearly melt in 40 ps. It was never seen to grow, so the melting point may be well below 1010 K, and below runs in which the slab stood. A complex crystal grows far more slowly than it melts, and a slab this thin can melt a little below the bulk. This is melting to a liquid of the same composition, and a real sample may first split into other compounds, which takes longer than any of these runs.

### Runs at fixed temperatures

Independent runs began from the crystal at rest. Each settled for 10 ps and was measured for 20 ps at zero pressure, and then ran for 20 ps in its mean cell with a weak thermostat, so that the vibrations are undisturbed. The temperatures were chosen from the runs above. The enthalpy is measured from the crystal at rest, and errors are from five blocks.

| T set (K) | T found (K) | Enthalpy (meV/atom) | V (Å³/atom) | a (Å) | b (Å) | c (Å) | α (°) | β (°) | γ (°) |
| --- | --- | --- | --- | --- | --- | --- | --- | --- | --- |
| 300 | 305 | 80.9 ± 0.6 | 29.209 ± 0.054 | 7.742 ± 0.015 | 8.265 ± 0.003 | 17.039 ± 0.014 | 82.96 ± 0.06 | 87.52 ± 0.12 | 76.40 ± 0.21 |
| 450 | 444 | 117.6 ± 1.9 | 29.274 ± 0.044 | 7.969 ± 0.036 | 8.280 ± 0.016 | 17.061 ± 0.027 | 82.87 ± 0.05 | 87.56 ± 0.21 | 70.69 ± 0.65 |
| 600 | 604 | 163.0 ± 1.1 | 29.728 ± 0.046 | 7.770 ± 0.018 | 8.265 ± 0.014 | 17.244 ± 0.032 | 83.41 ± 0.04 | 88.17 ± 0.18 | 76.65 ± 0.31 |
| 775 | 777 | 214.6 ± 3.0 | 30.247 ± 0.203 | 7.771 ± 0.028 | 8.286 ± 0.020 | 17.558 ± 0.086 | 83.42 ± 0.17 | 86.88 ± 0.16 | 75.96 ± 0.42 |
| 925 | 924 | 265.3 ± 1.9 | 30.708 ± 0.094 | 7.830 ± 0.018 | 8.268 ± 0.020 | 17.865 ± 0.058 | 83.40 ± 0.18 | 86.80 ± 0.43 | 74.37 ± 0.58 |

A run that is still changing shows a drift. These are successive tenths of each measured stretch, as the enthalpy in meV per atom and V in Å³ per atom.

| Tenth | 300 K | 450 K | 600 K | 775 K | 925 K |
| --- | --- | --- | --- | --- | --- |
| 1 | 78.9, 29.199 | 115.5, 29.210 | 168.1, 29.655 | 213.3, 30.168 | 264.9, 30.767 |
| 2 | 79.7, 29.182 | 123.3, 29.192 | 165.1, 29.730 | 209.4, 29.949 | 265.8, 30.585 |
| 3 | 80.3, 29.280 | 122.1, 29.332 | 158.6, 29.846 | 203.6, 29.376 | 268.7, 30.389 |
| 4 | 81.6, 29.182 | 113.7, 29.057 | 163.1, 29.933 | 214.3, 29.952 | 272.4, 30.554 |
| 5 | 81.2, 29.415 | 123.0, 29.345 | 159.0, 29.898 | 213.9, 30.136 | 276.3, 30.568 |
| 6 | 81.7, 29.371 | 123.2, 29.446 | 161.6, 29.492 | 222.7, 30.158 | 256.0, 30.578 |
| 7 | 77.9, 29.012 | 115.2, 29.174 | 162.1, 29.629 | 225.6, 30.699 | 254.0, 30.509 |
| 8 | 81.8, 29.108 | 116.5, 29.252 | 164.8, 29.592 | 223.6, 31.023 | 277.2, 31.116 |
| 9 | 83.6, 29.258 | 108.8, 29.433 | 162.6, 29.624 | 213.3, 30.485 | 257.7, 31.011 |
| 10 | 81.8, 29.089 | 114.5, 29.296 | 164.6, 29.877 | 206.0, 30.520 | 259.6, 31.007 |

Straight lines were put through the runs at 300, 450, 600, 775 and 925 K. They take the two coldest runs, and further ones for as long as the framework stands, no element diffuses and the relaxed frame stays within 3 meV per atom of the coldest's (below). A line's slope is Σ (T − T̄) y / Σ (T − T̄)², where T is the temperature found and Σ (T − T̄)² = 247099 K². With y = ln V, the volume's expansion is 20.988/247099 = 85 ± 9 × 10⁻⁶/K. The same for a, b and c gives -3 ± 27, 1 ± 4 and 79 ± 12 × 10⁻⁶/K. With y the enthalpy in meV, the heat capacity is 73302/247099 = 0.2967 meV/K per atom, or 3.44 ± 0.09 k. The errors are from the blocks' errors, or from the points' scatter about the line where that is larger. These are means over that range with classical nuclei, and a classical harmonic crystal has exactly 3 k. Here a part of the box shifted at 450 K, so the slopes need not be those of the undisturbed crystal at 300 K.

### Whether it survives

The last frame of each run was relaxed at 0 K, cell and all. A crystal that only vibrated returns to its starting energy, one that gathered defects ends above it, and an end below it is a lower structure or distortion that this box can hold. The framework counts as standing if the order's mean over the atoms is over 0.2 and some element's is over 0.3.

| T (K) | Br order | Sm order | Au order | Mean order | Relaxed energy (meV/atom) | Relaxed V (Å³/atom) | Atoms off their sites |
| --- | --- | --- | --- | --- | --- | --- | --- |
| 300 | 0.91 | 0.95 | 0.92 | 0.92 | 0.0 | 28.814 | 0 |
| 450 | 0.55 | 0.69 | 0.38 | 0.55 | -1.4 | 28.526 | 48 Br, 20 Sm, 22 Au |
| 600 | 0.81 | 0.89 | 0.85 | 0.83 | 0.3 | 28.726 | 1 Au |
| 775 | 0.76 | 0.87 | 0.79 | 0.79 | 0.3 | 28.716 | 1 Au |
| 925 | 0.68 | 0.81 | 0.67 | 0.71 | 2.0 | 28.255 | 9 Br, 10 Au |

The framework stood for 50 ps at 300, 450, 600, 775 and 925 K. Relaxed at 0 K, the last frame from 300 K returned to the starting structure. That from 450 K ended 1.4 meV per atom below the starting structure, with 90 atoms more than 0.7 Å from any starting site of their element. That from 925 K ended 2.0 meV per atom above the starting structure, with 19 atoms more than 0.7 Å from any starting site of their element. That from 600 K ended level with the starting structure, with 1 atom more than 0.7 Å from any starting site of its element, and 775 K gave such a state too. At 450 K a fifth or more of every element lay over 0.7 Å from any starting site of that element once the last frame was relaxed, as when a layer or chain slides or a part of the box changes its form. Most Au atoms were at some time over 1 Å from their first site at 925 K, though no D was resolved. Wide swings, groups that turn or tilt, and a few hops can each do that. No element's own diffusion was resolved while the framework stood.

### Thermal motion

The atoms' paths were followed over the last 40 ps of each run.

The mean squared displacement of Br, in Å²:

| Time (ps) | 300 K | 450 K | 600 K | 775 K | 925 K |
| --- | --- | --- | --- | --- | --- |
| 0.05 | 0.023 | 0.034 | 0.045 | 0.058 | 0.068 |
| 0.10 | 0.067 | 0.099 | 0.134 | 0.174 | 0.207 |
| 0.15 | 0.096 | 0.143 | 0.197 | 0.262 | 0.317 |
| 0.26 | 0.103 | 0.156 | 0.224 | 0.313 | 0.395 |
| 0.46 | 0.114 | 0.177 | 0.260 | 0.361 | 0.471 |
| 0.77 | 0.119 | 0.200 | 0.283 | 0.401 | 0.524 |
| 1.33 | 0.129 | 0.244 | 0.311 | 0.413 | 0.551 |
| 2.29 | 0.146 | 0.291 | 0.393 | 0.494 | 0.623 |
| 3.98 | 0.124 | 0.186 | 0.261 | 0.368 | 0.608 |
| 6.02 | 0.132 | 0.253 | 0.329 | 0.452 | 0.657 |
| 8.01 | 0.123 | 0.216 | 0.303 | 0.401 | 0.671 |
| 10.00 | 0.124 | 0.230 | 0.269 | 0.406 | 0.731 |
| 11.98 | 0.134 | 0.254 | 0.348 | 0.444 | 0.724 |
| 13.97 | 0.118 | 0.207 | 0.239 | 0.401 | 0.771 |
| 16.01 | 0.131 | 0.270 | 0.365 | 0.406 | 0.716 |

The mean squared displacement of Sm, in Å²:

| Time (ps) | 300 K | 450 K | 600 K | 775 K | 925 K |
| --- | --- | --- | --- | --- | --- |
| 0.05 | 0.012 | 0.018 | 0.025 | 0.032 | 0.037 |
| 0.10 | 0.038 | 0.056 | 0.076 | 0.099 | 0.116 |
| 0.15 | 0.060 | 0.088 | 0.123 | 0.162 | 0.193 |
| 0.26 | 0.091 | 0.134 | 0.194 | 0.262 | 0.320 |
| 0.46 | 0.110 | 0.166 | 0.254 | 0.360 | 0.468 |
| 0.77 | 0.106 | 0.175 | 0.255 | 0.367 | 0.495 |
| 1.33 | 0.115 | 0.223 | 0.285 | 0.382 | 0.520 |
| 2.29 | 0.132 | 0.268 | 0.370 | 0.461 | 0.598 |
| 3.98 | 0.111 | 0.165 | 0.236 | 0.335 | 0.572 |
| 6.02 | 0.119 | 0.228 | 0.306 | 0.412 | 0.612 |
| 8.01 | 0.111 | 0.188 | 0.285 | 0.367 | 0.628 |
| 10.00 | 0.110 | 0.198 | 0.239 | 0.374 | 0.682 |
| 11.98 | 0.123 | 0.227 | 0.316 | 0.408 | 0.684 |
| 13.97 | 0.106 | 0.181 | 0.218 | 0.365 | 0.728 |
| 16.01 | 0.115 | 0.249 | 0.328 | 0.366 | 0.656 |

The mean squared displacement of Au, in Å²:

| Time (ps) | 300 K | 450 K | 600 K | 775 K | 925 K |
| --- | --- | --- | --- | --- | --- |
| 0.05 | 0.010 | 0.014 | 0.019 | 0.024 | 0.030 |
| 0.10 | 0.031 | 0.046 | 0.061 | 0.080 | 0.098 |
| 0.15 | 0.054 | 0.081 | 0.108 | 0.142 | 0.177 |
| 0.26 | 0.096 | 0.142 | 0.198 | 0.257 | 0.332 |
| 0.46 | 0.142 | 0.207 | 0.315 | 0.407 | 0.562 |
| 0.77 | 0.171 | 0.229 | 0.402 | 0.519 | 0.741 |
| 1.33 | 0.166 | 0.203 | 0.362 | 0.476 | 0.807 |
| 2.29 | 0.180 | 0.269 | 0.370 | 0.482 | 0.921 |
| 3.98 | 0.186 | 0.195 | 0.337 | 0.430 | 1.076 |
| 6.02 | 0.194 | 0.248 | 0.367 | 0.452 | 1.280 |
| 8.01 | 0.181 | 0.208 | 0.365 | 0.459 | 1.361 |
| 10.00 | 0.189 | 0.238 | 0.328 | 0.461 | 1.525 |
| 11.98 | 0.212 | 0.235 | 0.352 | 0.481 | 1.563 |
| 13.97 | 0.183 | 0.228 | 0.326 | 0.478 | 1.524 |
| 16.01 | 0.196 | 0.267 | 0.401 | 0.428 | 1.505 |

U is the variance of an atom's position along one direction, for the atoms that kept to one site, with their mean position over each picosecond within 1 Å of it, and B = 8π²U is the thermal factor that diffraction would measure. Their errors are from the scatter among copies of one site, and from how far the run was off its temperature, and are doubled, since the copies don't move independently. The counts and the furthest move compare an atom's mean position in the last picosecond with that in the first, so they leave out vibration and fast turning. D is a sixth of the slope of the mean squared displacement, between a tenth and four tenths of the run. It is resolved if it's over three times its error, from resampling the atoms, and ten atoms went beyond 2 Å, or if it's over twice its error and five went beyond 6 Å. The element then diffuses if two went beyond 6 Å, and otherwise D is an upper limit. Short of that, it changes place if any atom went beyond 2 Å, and strays if over a quarter of its atoms didn't keep to one site. Otherwise it vibrates, off its site if half its atoms ended over 0.5 Å from any. The box counts as shifted if a fifth of every element went beyond 2 Å, or lay off its sites once relaxed (half, if that changed the energy by over 1.5 meV per atom). U and B are then upper limits, and only an element that went half as far again as any other gets a D.

| T (K) | Element | Atoms | Kept one site | Median from a site (Å) | U (Å²) | B (Å²) | Over 2 Å | Over 6 Å | Furthest (Å) | D (cm²/s) | Verdict |
| --- | --- | --- | --- | --- | --- | --- | --- | --- | --- | --- | --- |
| 300 | Br | 132 | 132 | 0.07 | 0.0212 ± 0.0009 | 1.68 ± 0.07 | 0 | 0 | 0.4 | not resolved | vibrates |
| 300 | Sm | 48 | 48 | 0.07 | 0.0190 ± 0.0010 | 1.50 ± 0.08 | 0 | 0 | 0.4 | not resolved | vibrates |
| 300 | Au | 36 | 33 | 0.07 | 0.0257 ± 0.0039 | 2.03 ± 0.31 | 0 | 0 | 0.8 | not resolved | vibrates |
| 450 | Br | 132 | 79 | 0.47 | at most 0.0333 | at most 2.63 | 0 | 0 | 0.6 | not given | box shifted |
| 450 | Sm | 48 | 21 | 0.50 | at most 0.0260 | at most 2.05 | 0 | 0 | 0.4 | not given | box shifted |
| 450 | Au | 36 | 15 | 0.73 | at most 0.0342 | at most 2.70 | 0 | 0 | 0.8 | not given | box shifted |
| 600 | Br | 132 | 132 | 0.21 | 0.0509 ± 0.0017 | 4.02 ± 0.13 | 0 | 0 | 0.8 | not resolved | vibrates |
| 600 | Sm | 48 | 48 | 0.22 | 0.0467 ± 0.0025 | 3.69 ± 0.20 | 0 | 0 | 0.7 | not resolved | vibrates |
| 600 | Au | 36 | 30 | 0.20 | 0.0467 ± 0.0029 | 3.69 ± 0.23 | 0 | 0 | 1.1 | not resolved | vibrates |
| 775 | Br | 132 | 132 | 0.28 | 0.0684 ± 0.0016 | 5.40 ± 0.12 | 0 | 0 | 0.8 | not resolved | vibrates |
| 775 | Sm | 48 | 48 | 0.27 | 0.0630 ± 0.0024 | 4.98 ± 0.19 | 0 | 0 | 0.6 | not resolved | vibrates |
| 775 | Au | 36 | 27 | 0.22 | 0.0572 ± 0.0014 | 4.51 ± 0.11 | 0 | 0 | 1.2 | not resolved | vibrates |
| 925 | Br | 132 | 73 | 0.20 | 0.0915 ± 0.0033 | 7.22 ± 0.26 | 0 | 0 | 0.7 | not resolved | strays |
| 925 | Sm | 48 | 27 | 0.20 | 0.0871 ± 0.0055 | 6.88 ± 0.44 | 0 | 0 | 0.7 | not resolved | strays |
| 925 | Au | 36 | 16 | 0.29 | 0.0827 ± 0.0077 | 6.53 ± 0.61 | 4 | 0 | 4.7 | not resolved | changes place |

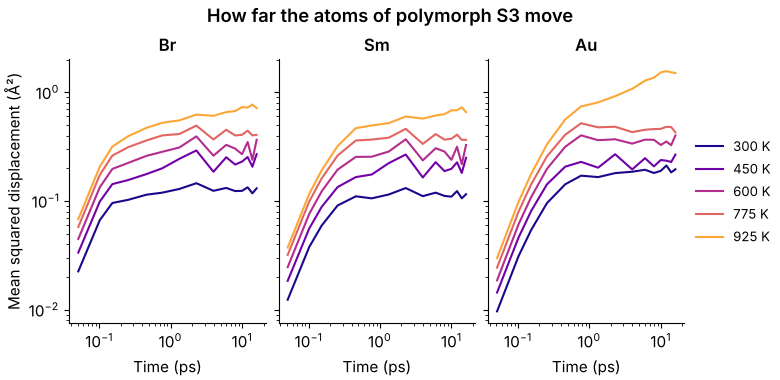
Each element's mean squared displacement against time in polymorph S3, with no defects put in. A level line is bounded motion, such as vibration or a group's turning, and one that keeps rising is hopping, diffusion or the sliding of layers or chains.

### Radial distributions

g(r) is the density of one element's atoms at a distance r from another's, over their mean density. It was gathered in the mean cell in steps of 0.05 Å, and is printed in steps of 0.1 Å from the first that isn't empty.

At 300 K:

| r (Å) | Br–Br | Br–Sm | Br–Au | Sm–Sm | Sm–Au | Au–Au |
| --- | --- | --- | --- | --- | --- | --- |
| 2.45 | 0 | 0 | 0.12 | 0 | 0 | 0.16 |
| 2.55 | 0 | 0 | 0.51 | 0 | 0 | 10.30 |
| 2.65 | 0 | 0.07 | 0.63 | 0 | 0 | 24.87 |
| 2.75 | 0 | 1.61 | 0.60 | 0 | 0.24 | 13.86 |
| 2.85 | 0 | 6.43 | 1.03 | 0 | 2.09 | 6.32 |
| 2.95 | 0 | 8.62 | 1.45 | 0 | 5.61 | 3.17 |
| 3.05 | 0.01 | 6.38 | 1.55 | 0 | 4.86 | 2.19 |
| 3.15 | 0.05 | 3.56 | 1.59 | 0 | 2.06 | 2.20 |
| 3.25 | 0.37 | 1.64 | 1.35 | 0 | 0.64 | 1.71 |
| 3.35 | 1.04 | 0.74 | 0.98 | 0 | 0.57 | 0.83 |
| 3.45 | 2.03 | 0.29 | 0.82 | 0 | 1.22 | 0.58 |
| 3.55 | 3.12 | 0.11 | 0.73 | 0 | 1.97 | 0.44 |
| 3.65 | 3.79 | 0.06 | 0.83 | 0 | 2.57 | 0.17 |
| 3.75 | 3.51 | 0.02 | 1.03 | 0.01 | 2.11 | 0.01 |
| 3.85 | 2.75 | 0.01 | 0.98 | 0.08 | 1.51 | 0.02 |
| 3.95 | 2.05 | 0 | 0.89 | 0.88 | 0.94 | 0 |
| 4.05 | 1.63 | 0 | 0.94 | 3.08 | 0.65 | 0 |
| 4.15 | 1.30 | 0 | 1.02 | 4.50 | 0.61 | 0.01 |
| 4.25 | 1.14 | 0.01 | 1.14 | 2.93 | 0.60 | 0.06 |
| 4.35 | 0.92 | 0.01 | 1.39 | 0.84 | 0.76 | 0.21 |
| 4.45 | 0.67 | 0.03 | 1.30 | 0.62 | 0.60 | 0.57 |
| 4.55 | 0.47 | 0.05 | 1.05 | 0.93 | 0.50 | 1.24 |
| 4.65 | 0.29 | 0.11 | 0.84 | 0.94 | 0.44 | 2.29 |
| 4.75 | 0.21 | 0.20 | 0.57 | 1.52 | 0.43 | 2.79 |
| 4.85 | 0.17 | 0.35 | 0.33 | 2.51 | 0.43 | 2.54 |
| 4.95 | 0.15 | 0.77 | 0.23 | 3.39 | 0.44 | 1.77 |
| 5.05 | 0.24 | 1.28 | 0.29 | 2.67 | 0.49 | 1.50 |
| 5.15 | 0.37 | 1.69 | 0.41 | 1.70 | 0.54 | 2.74 |
| 5.25 | 0.64 | 1.53 | 0.53 | 0.54 | 0.60 | 4.16 |
| 5.35 | 0.95 | 1.38 | 0.58 | 0.19 | 0.60 | 4.22 |
| 5.45 | 1.41 | 1.14 | 0.83 | 0.04 | 0.75 | 3.31 |
| 5.55 | 1.82 | 1.06 | 1.30 | 0.01 | 0.92 | 2.18 |
| 5.65 | 1.82 | 1.11 | 1.73 | 0 | 1.04 | 1.56 |
| 5.75 | 1.41 | 1.30 | 1.72 | 0.02 | 1.02 | 1.25 |
| 5.85 | 1.02 | 1.40 | 1.44 | 0.08 | 1.09 | 0.96 |
| 5.95 | 0.64 | 1.36 | 1.18 | 0.30 | 1.25 | 0.90 |

At 450 K:

| r (Å) | Br–Br | Br–Sm | Br–Au | Sm–Sm | Sm–Au | Au–Au |
| --- | --- | --- | --- | --- | --- | --- |
| 2.35 | 0 | 0 | 0.04 | 0 | 0 | 0 |
| 2.45 | 0 | 0 | 0.27 | 0 | 0 | 1.30 |
| 2.55 | 0 | 0 | 0.66 | 0 | 0 | 9.01 |
| 2.65 | 0 | 0.25 | 0.61 | 0 | 0 | 18.62 |
| 2.75 | 0 | 2.09 | 0.60 | 0 | 0.44 | 15.06 |
| 2.85 | 0 | 6.19 | 0.77 | 0 | 2.10 | 8.93 |
| 2.95 | 0 | 7.75 | 1.18 | 0 | 4.31 | 5.33 |
| 3.05 | 0.02 | 6.06 | 1.43 | 0 | 4.47 | 3.09 |
| 3.15 | 0.13 | 3.48 | 1.44 | 0 | 2.77 | 1.82 |
| 3.25 | 0.48 | 1.85 | 1.39 | 0 | 1.55 | 1.32 |
| 3.35 | 1.18 | 0.93 | 1.09 | 0 | 1.27 | 0.77 |
| 3.45 | 2.08 | 0.45 | 1.06 | 0 | 1.30 | 0.51 |
| 3.55 | 2.97 | 0.20 | 0.87 | 0 | 1.63 | 0.47 |
| 3.65 | 3.34 | 0.11 | 0.91 | 0 | 1.87 | 0.38 |
| 3.75 | 3.31 | 0.06 | 0.83 | 0.01 | 1.80 | 0.33 |
| 3.85 | 2.88 | 0.03 | 0.87 | 0.20 | 1.49 | 0.41 |
| 3.95 | 2.18 | 0.01 | 0.91 | 1.10 | 1.15 | 0.47 |
| 4.05 | 1.71 | 0 | 0.91 | 2.93 | 0.82 | 0.30 |
| 4.15 | 1.37 | 0.01 | 1.01 | 3.69 | 0.77 | 0.27 |
| 4.25 | 1.13 | 0.01 | 1.07 | 2.86 | 0.45 | 0.33 |
| 4.35 | 0.93 | 0.02 | 1.05 | 1.31 | 0.51 | 0.56 |
| 4.45 | 0.69 | 0.05 | 1.07 | 0.77 | 0.44 | 0.79 |
| 4.55 | 0.49 | 0.07 | 0.98 | 0.86 | 0.45 | 0.96 |
| 4.65 | 0.32 | 0.13 | 0.85 | 1.15 | 0.51 | 1.25 |
| 4.75 | 0.24 | 0.26 | 0.71 | 1.66 | 0.42 | 1.34 |
| 4.85 | 0.17 | 0.51 | 0.61 | 2.21 | 0.44 | 1.71 |
| 4.95 | 0.21 | 0.81 | 0.55 | 2.65 | 0.56 | 2.28 |
| 5.05 | 0.27 | 1.22 | 0.52 | 2.41 | 0.61 | 2.66 |
| 5.15 | 0.43 | 1.60 | 0.55 | 1.81 | 0.72 | 3.16 |
| 5.25 | 0.65 | 1.56 | 0.57 | 1.02 | 0.67 | 3.76 |
| 5.35 | 0.97 | 1.42 | 0.66 | 0.41 | 0.60 | 3.76 |
| 5.45 | 1.33 | 1.19 | 0.94 | 0.14 | 0.59 | 2.93 |
| 5.55 | 1.60 | 1.05 | 1.28 | 0.05 | 0.70 | 1.98 |
| 5.65 | 1.62 | 1.04 | 1.53 | 0.02 | 0.87 | 1.45 |
| 5.75 | 1.39 | 1.05 | 1.55 | 0.02 | 1.01 | 0.93 |
| 5.85 | 1.08 | 1.16 | 1.42 | 0.10 | 1.09 | 0.76 |
| 5.95 | 0.77 | 1.21 | 1.24 | 0.26 | 1.17 | 0.70 |

At 600 K:

| r (Å) | Br–Br | Br–Sm | Br–Au | Sm–Sm | Sm–Au | Au–Au |
| --- | --- | --- | --- | --- | --- | --- |
| 2.35 | 0 | 0 | 0.02 | 0 | 0 | 0.03 |
| 2.45 | 0 | 0 | 0.18 | 0 | 0 | 1.08 |
| 2.55 | 0 | 0.03 | 0.48 | 0 | 0.01 | 9.91 |
| 2.65 | 0 | 0.44 | 0.63 | 0 | 0.03 | 21.38 |
| 2.75 | 0 | 2.79 | 0.77 | 0 | 0.65 | 15.13 |
| 2.85 | 0 | 5.97 | 1.02 | 0 | 2.38 | 6.92 |
| 2.95 | 0 | 6.94 | 1.36 | 0 | 3.64 | 4.49 |
| 3.05 | 0.03 | 5.47 | 1.42 | 0 | 4.24 | 2.25 |
| 3.15 | 0.14 | 3.48 | 1.35 | 0 | 2.78 | 1.35 |
| 3.25 | 0.54 | 2.10 | 1.26 | 0 | 1.69 | 1.63 |
| 3.35 | 1.24 | 1.10 | 1.09 | 0 | 1.27 | 0.85 |
| 3.45 | 1.97 | 0.59 | 0.88 | 0 | 1.42 | 0.89 |
| 3.55 | 2.70 | 0.37 | 0.94 | 0 | 1.79 | 0.52 |
| 3.65 | 3.18 | 0.20 | 0.96 | 0.01 | 1.85 | 0.46 |
| 3.75 | 3.18 | 0.11 | 0.91 | 0.05 | 1.76 | 0.16 |
| 3.85 | 2.82 | 0.07 | 0.92 | 0.40 | 1.51 | 0.12 |
| 3.95 | 2.35 | 0.04 | 0.95 | 1.47 | 1.13 | 0.04 |
| 4.05 | 1.82 | 0.02 | 0.90 | 2.59 | 0.85 | 0.05 |
| 4.15 | 1.41 | 0.01 | 1.02 | 3.52 | 0.75 | 0.06 |
| 4.25 | 1.15 | 0.02 | 1.07 | 2.76 | 0.65 | 0.14 |
| 4.35 | 0.90 | 0.02 | 1.18 | 1.46 | 0.61 | 0.36 |
| 4.45 | 0.67 | 0.04 | 1.12 | 0.82 | 0.49 | 0.80 |
| 4.55 | 0.51 | 0.08 | 1.07 | 0.80 | 0.53 | 1.36 |
| 4.65 | 0.40 | 0.13 | 0.88 | 0.87 | 0.55 | 1.92 |
| 4.75 | 0.32 | 0.25 | 0.70 | 1.66 | 0.50 | 2.12 |
| 4.85 | 0.29 | 0.45 | 0.54 | 1.78 | 0.50 | 2.17 |
| 4.95 | 0.27 | 0.72 | 0.39 | 2.42 | 0.49 | 1.85 |
| 5.05 | 0.33 | 1.09 | 0.43 | 2.35 | 0.51 | 2.43 |
| 5.15 | 0.47 | 1.39 | 0.46 | 2.00 | 0.56 | 3.09 |
| 5.25 | 0.66 | 1.45 | 0.54 | 1.19 | 0.57 | 3.73 |
| 5.35 | 0.94 | 1.47 | 0.66 | 0.76 | 0.70 | 3.78 |
| 5.45 | 1.24 | 1.28 | 0.91 | 0.36 | 0.80 | 2.94 |
| 5.55 | 1.42 | 1.19 | 1.17 | 0.15 | 0.86 | 2.29 |
| 5.65 | 1.43 | 1.14 | 1.36 | 0.07 | 0.88 | 1.78 |
| 5.75 | 1.34 | 1.13 | 1.49 | 0.06 | 0.99 | 1.36 |
| 5.85 | 1.03 | 1.16 | 1.39 | 0.17 | 1.00 | 1.08 |
| 5.95 | 0.84 | 1.20 | 1.34 | 0.26 | 1.16 | 1.00 |

At 775 K:

| r (Å) | Br–Br | Br–Sm | Br–Au | Sm–Sm | Sm–Au | Au–Au |
| --- | --- | --- | --- | --- | --- | --- |
| 2.35 | 0 | 0 | 0.05 | 0 | 0 | 0.06 |
| 2.45 | 0 | 0 | 0.16 | 0 | 0 | 1.78 |
| 2.55 | 0 | 0.06 | 0.37 | 0 | 0.03 | 11.28 |
| 2.65 | 0 | 0.88 | 0.71 | 0 | 0.12 | 19.23 |
| 2.75 | 0 | 3.20 | 0.79 | 0 | 0.87 | 14.23 |
| 2.85 | 0 | 5.73 | 1.15 | 0 | 2.05 | 8.16 |
| 2.95 | 0.01 | 6.33 | 1.22 | 0 | 3.63 | 4.80 |
| 3.05 | 0.06 | 5.03 | 1.25 | 0 | 3.40 | 2.36 |
| 3.15 | 0.22 | 3.28 | 1.33 | 0 | 2.75 | 1.82 |
| 3.25 | 0.58 | 2.01 | 1.28 | 0 | 1.98 | 1.24 |
| 3.35 | 1.17 | 1.19 | 1.09 | 0 | 1.75 | 1.04 |
| 3.45 | 1.81 | 0.79 | 1.00 | 0 | 1.65 | 0.87 |
| 3.55 | 2.46 | 0.46 | 1.03 | 0 | 1.56 | 0.45 |
| 3.65 | 2.89 | 0.33 | 0.96 | 0.03 | 1.66 | 0.40 |
| 3.75 | 2.97 | 0.22 | 0.88 | 0.17 | 1.46 | 0.30 |
| 3.85 | 2.79 | 0.14 | 0.96 | 0.47 | 1.53 | 0.18 |
| 3.95 | 2.40 | 0.11 | 0.96 | 1.44 | 1.21 | 0.13 |
| 4.05 | 2.06 | 0.07 | 1.00 | 2.52 | 0.94 | 0.11 |
| 4.15 | 1.55 | 0.05 | 1.02 | 3.00 | 0.86 | 0.24 |
| 4.25 | 1.30 | 0.04 | 1.14 | 2.52 | 0.70 | 0.28 |
| 4.35 | 1.00 | 0.05 | 1.07 | 1.68 | 0.63 | 0.60 |
| 4.45 | 0.76 | 0.06 | 1.02 | 1.05 | 0.51 | 0.91 |
| 4.55 | 0.61 | 0.11 | 0.93 | 0.89 | 0.57 | 1.34 |
| 4.65 | 0.45 | 0.15 | 0.84 | 0.97 | 0.54 | 1.51 |
| 4.75 | 0.34 | 0.25 | 0.71 | 1.32 | 0.49 | 2.10 |
| 4.85 | 0.31 | 0.47 | 0.57 | 1.61 | 0.52 | 2.11 |
| 4.95 | 0.32 | 0.70 | 0.48 | 2.00 | 0.59 | 2.13 |
| 5.05 | 0.37 | 0.96 | 0.48 | 2.08 | 0.57 | 2.63 |
| 5.15 | 0.46 | 1.19 | 0.48 | 1.81 | 0.70 | 3.11 |
| 5.25 | 0.66 | 1.35 | 0.56 | 1.33 | 0.63 | 3.53 |
| 5.35 | 0.88 | 1.43 | 0.72 | 1.02 | 0.73 | 3.37 |
| 5.45 | 1.11 | 1.35 | 0.92 | 0.68 | 0.69 | 2.91 |
| 5.55 | 1.25 | 1.28 | 1.13 | 0.47 | 0.90 | 2.14 |
| 5.65 | 1.29 | 1.16 | 1.31 | 0.28 | 0.90 | 1.89 |
| 5.75 | 1.16 | 1.15 | 1.40 | 0.15 | 0.88 | 1.35 |
| 5.85 | 1.04 | 1.19 | 1.37 | 0.22 | 0.98 | 1.22 |
| 5.95 | 0.94 | 1.19 | 1.32 | 0.25 | 0.99 | 0.99 |

At 925 K:

| r (Å) | Br–Br | Br–Sm | Br–Au | Sm–Sm | Sm–Au | Au–Au |
| --- | --- | --- | --- | --- | --- | --- |
| 2.35 | 0 | 0 | 0.07 | 0 | 0 | 0.15 |
| 2.45 | 0 | 0.01 | 0.20 | 0 | 0 | 2.66 |
| 2.55 | 0 | 0.12 | 0.44 | 0 | 0.03 | 10.72 |
| 2.65 | 0 | 1.13 | 0.71 | 0 | 0.17 | 15.91 |
| 2.75 | 0 | 3.48 | 0.86 | 0 | 0.89 | 14.71 |
| 2.85 | 0 | 5.69 | 1.03 | 0 | 1.82 | 9.50 |
| 2.95 | 0.01 | 5.79 | 1.13 | 0 | 3.16 | 5.04 |
| 3.05 | 0.08 | 4.54 | 1.26 | 0 | 3.26 | 2.94 |
| 3.15 | 0.22 | 3.14 | 1.21 | 0 | 2.91 | 2.31 |
| 3.25 | 0.68 | 1.98 | 1.18 | 0 | 2.38 | 1.57 |
| 3.35 | 1.12 | 1.28 | 1.13 | 0 | 1.98 | 1.07 |
| 3.45 | 1.72 | 0.85 | 1.04 | 0.01 | 1.78 | 0.89 |
| 3.55 | 2.36 | 0.58 | 1.05 | 0 | 1.65 | 0.53 |
| 3.65 | 2.71 | 0.42 | 0.97 | 0.01 | 1.59 | 0.51 |
| 3.75 | 2.83 | 0.29 | 1.00 | 0.21 | 1.38 | 0.41 |
| 3.85 | 2.60 | 0.23 | 0.98 | 0.72 | 1.27 | 0.40 |
| 3.95 | 2.46 | 0.15 | 0.91 | 1.63 | 1.23 | 0.35 |
| 4.05 | 2.04 | 0.14 | 0.98 | 2.29 | 1.03 | 0.37 |
| 4.15 | 1.80 | 0.11 | 0.93 | 2.81 | 0.78 | 0.29 |
| 4.25 | 1.38 | 0.08 | 0.99 | 2.42 | 0.71 | 0.55 |
| 4.35 | 1.06 | 0.08 | 1.00 | 1.74 | 0.62 | 0.66 |
| 4.45 | 0.82 | 0.08 | 0.94 | 1.07 | 0.60 | 1.07 |
| 4.55 | 0.68 | 0.10 | 0.88 | 0.90 | 0.57 | 1.20 |
| 4.65 | 0.53 | 0.20 | 0.86 | 0.92 | 0.54 | 1.71 |
| 4.75 | 0.41 | 0.28 | 0.75 | 1.13 | 0.57 | 1.66 |
| 4.85 | 0.39 | 0.42 | 0.65 | 1.47 | 0.51 | 2.07 |
| 4.95 | 0.36 | 0.65 | 0.65 | 1.65 | 0.59 | 2.08 |
| 5.05 | 0.42 | 0.90 | 0.63 | 1.68 | 0.66 | 2.79 |
| 5.15 | 0.49 | 1.11 | 0.59 | 1.75 | 0.71 | 2.90 |
| 5.25 | 0.65 | 1.23 | 0.66 | 1.53 | 0.73 | 3.18 |
| 5.35 | 0.84 | 1.30 | 0.73 | 1.08 | 0.70 | 2.81 |
| 5.45 | 1.00 | 1.37 | 0.94 | 0.83 | 0.76 | 2.64 |
| 5.55 | 1.11 | 1.33 | 1.07 | 0.66 | 0.79 | 2.00 |
| 5.65 | 1.14 | 1.26 | 1.19 | 0.48 | 0.85 | 1.89 |
| 5.75 | 1.07 | 1.17 | 1.23 | 0.35 | 0.90 | 1.50 |
| 5.85 | 1.00 | 1.19 | 1.36 | 0.30 | 0.89 | 1.18 |
| 5.95 | 0.93 | 1.21 | 1.33 | 0.38 | 0.97 | 1.11 |

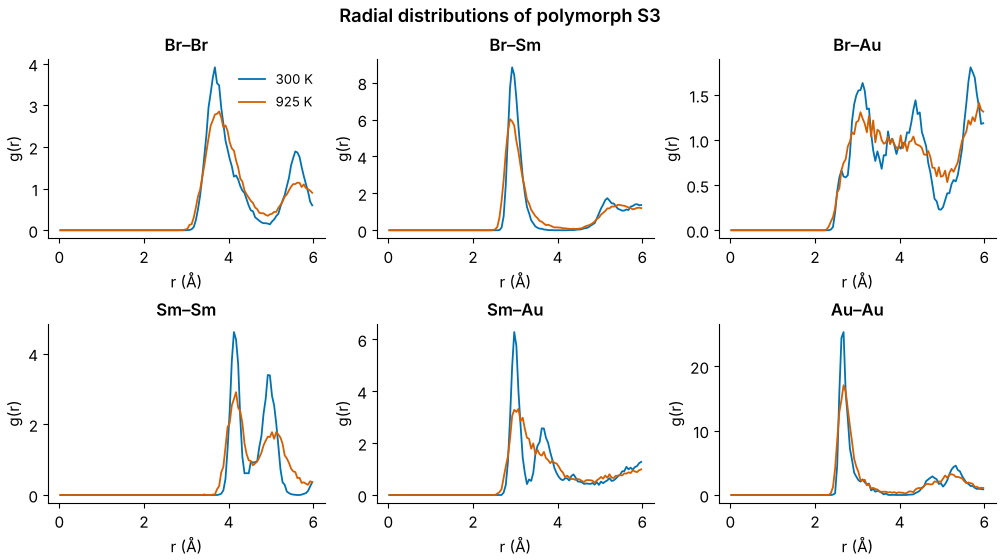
The radial distribution of each pair of elements in polymorph S3, at 300 and 925 K.

The number of neighbours is the integral of 4πr²ρ g(r) out to the minimum after the first peak, on the finer steps. A peak under 0.8 doesn't count, and a pair is left out unless g(r), smoothed, then falls to under 1 and under 0.6 of the peak within the range gathered.

| T (K) | Pair | Peak (Å) | Height | Minimum (Å) | Of the second round the first | Of the first round the second |
| --- | --- | --- | --- | --- | --- | --- |
| 300 | Br–Br | 3.68 | 3.9 | 4.95 | 9.98 | 9.98 |
| 450 | Br–Br | 3.68 | 3.4 | 4.90 | 9.95 | 9.95 |
| 600 | Br–Br | 3.68 | 3.2 | 4.95 | 9.98 | 9.98 |
| 775 | Br–Br | 3.78 | 3.0 | 4.90 | 9.88 | 9.88 |
| 925 | Br–Br | 3.78 | 2.9 | 4.95 | 9.99 | 9.99 |
| 300 | Br–Sm | 2.93 | 8.8 | 4.15 | 2.55 | 7.00 |
| 450 | Br–Sm | 2.93 | 7.9 | 4.10 | 2.55 | 7.00 |
| 600 | Br–Sm | 2.93 | 7.1 | 4.20 | 2.55 | 7.00 |
| 775 | Br–Sm | 2.93 | 6.6 | 4.30 | 2.54 | 7.00 |
| 925 | Br–Sm | 2.88 | 6.0 | 4.40 | 2.55 | 7.01 |
| 300 | Br–Au | 3.12 | 1.6 | 3.60 | 0.78 | 2.85 |
| 450 | Br–Au | 3.12 | 1.5 | 5.10 | 2.50 | 9.15 |
| 600 | Br–Au | 3.03 | 1.5 | 5.00 | 2.38 | 8.74 |
| 775 | Br–Au | 3.12 | 1.4 | 5.05 | 2.38 | 8.73 |
| 925 | Br–Au | 3.08 | 1.3 | 5.15 | 2.45 | 8.99 |
| 300 | Sm–Sm | 4.12 | 4.6 | 4.45 | 2.09 | 2.09 |
| 450 | Sm–Sm | 4.17 | 3.7 | 4.50 | 2.13 | 2.13 |
| 600 | Sm–Sm | 4.12 | 3.5 | 4.55 | 2.21 | 2.21 |
| 775 | Sm–Sm | 4.17 | 3.2 | 4.60 | 2.23 | 2.23 |
| 925 | Sm–Sm | 4.17 | 2.9 | 4.60 | 2.20 | 2.20 |
| 300 | Sm–Au | 2.98 | 6.3 | 3.35 | 1.03 | 1.37 |
| 775 | Sm–Au | 2.93 | 3.7 | 4.75 | 2.58 | 3.44 |
| 925 | Sm–Au | 3.08 | 3.3 | 4.90 | 2.68 | 3.57 |
| 300 | Au–Au | 2.68 | 25.3 | 4.05 | 3.67 | 3.67 |
| 450 | Au–Au | 2.68 | 19.6 | 4.15 | 3.87 | 3.87 |
| 600 | Au–Au | 2.68 | 21.5 | 4.05 | 3.67 | 3.67 |
| 775 | Au–Au | 2.68 | 19.4 | 4.05 | 3.67 | 3.67 |
| 925 | Au–Au | 2.68 | 17.1 | 4.15 | 3.81 | 3.81 |

### Vibrational spectra

Each element's spectrum is the power of the Fourier transform of its velocities, in overlapping windows of 4 ps, with the frequencies corrected for the time step. For comparison the 648 harmonic modes of the same box were found at 0 K by finite displacements, up to 6.0 THz, and none is imaginary beyond 0.3i THz. The difference between the two is from expansion and anharmonic motion.

The spectrum of Br in 1/THz, smoothed by a Gaussian of σ = 0.15 THz, up to 6.9 THz and without the empty rows:

| THz | Harmonic | 300 K | 450 K | 600 K | 775 K | 925 K |
| --- | --- | --- | --- | --- | --- | --- |
| 0.12 | 0.013 | 0.006 | 0.010 | 0.011 | 0.010 | 0.013 |
| 0.38 | 0.014 | 0.017 | 0.019 | 0.024 | 0.028 | 0.032 |
| 0.62 | 0.037 | 0.042 | 0.037 | 0.047 | 0.058 | 0.066 |
| 0.88 | 0.059 | 0.067 | 0.059 | 0.072 | 0.087 | 0.100 |
| 1.12 | 0.063 | 0.083 | 0.080 | 0.095 | 0.113 | 0.127 |
| 1.38 | 0.083 | 0.109 | 0.115 | 0.127 | 0.143 | 0.156 |
| 1.62 | 0.130 | 0.148 | 0.152 | 0.156 | 0.170 | 0.183 |
| 1.88 | 0.158 | 0.180 | 0.172 | 0.178 | 0.201 | 0.210 |
| 2.12 | 0.194 | 0.208 | 0.202 | 0.220 | 0.246 | 0.240 |
| 2.38 | 0.242 | 0.248 | 0.252 | 0.274 | 0.274 | 0.261 |
| 2.62 | 0.309 | 0.273 | 0.274 | 0.285 | 0.267 | 0.266 |
| 2.88 | 0.265 | 0.271 | 0.275 | 0.268 | 0.257 | 0.269 |
| 3.12 | 0.240 | 0.281 | 0.289 | 0.276 | 0.270 | 0.279 |
| 3.38 | 0.298 | 0.308 | 0.309 | 0.300 | 0.290 | 0.281 |
| 3.62 | 0.358 | 0.325 | 0.329 | 0.315 | 0.293 | 0.271 |
| 3.88 | 0.325 | 0.317 | 0.315 | 0.295 | 0.266 | 0.248 |
| 4.12 | 0.280 | 0.269 | 0.258 | 0.244 | 0.224 | 0.214 |
| 4.38 | 0.216 | 0.215 | 0.206 | 0.198 | 0.191 | 0.181 |
| 4.62 | 0.209 | 0.177 | 0.175 | 0.166 | 0.159 | 0.149 |
| 4.88 | 0.174 | 0.145 | 0.146 | 0.135 | 0.126 | 0.116 |
| 5.12 | 0.154 | 0.117 | 0.112 | 0.100 | 0.095 | 0.090 |
| 5.38 | 0.118 | 0.082 | 0.074 | 0.067 | 0.066 | 0.066 |
| 5.62 | 0.047 | 0.042 | 0.041 | 0.040 | 0.043 | 0.044 |
| 5.88 | 0.007 | 0.018 | 0.023 | 0.024 | 0.027 | 0.029 |
| 6.12 | 0.001 | 0.010 | 0.015 | 0.016 | 0.019 | 0.021 |
| 6.38 | 0.000 | 0.007 | 0.011 | 0.012 | 0.014 | 0.015 |
| 6.62 | 0.000 | 0.005 | 0.008 | 0.009 | 0.011 | 0.012 |
| 6.88 | 0.000 | 0.004 | 0.006 | 0.007 | 0.009 | 0.010 |

The spectrum of Sm in 1/THz, smoothed by a Gaussian of σ = 0.15 THz, up to 6.9 THz and without the empty rows:

| THz | Harmonic | 300 K | 450 K | 600 K | 775 K | 925 K |
| --- | --- | --- | --- | --- | --- | --- |
| 0.12 | 0.025 | 0.012 | 0.019 | 0.022 | 0.020 | 0.027 |
| 0.38 | 0.028 | 0.034 | 0.039 | 0.049 | 0.058 | 0.072 |
| 0.62 | 0.074 | 0.094 | 0.078 | 0.104 | 0.131 | 0.158 |
| 0.88 | 0.137 | 0.164 | 0.133 | 0.172 | 0.208 | 0.234 |
| 1.12 | 0.159 | 0.204 | 0.190 | 0.236 | 0.264 | 0.269 |
| 1.38 | 0.209 | 0.251 | 0.262 | 0.293 | 0.295 | 0.276 |
| 1.62 | 0.292 | 0.288 | 0.297 | 0.290 | 0.268 | 0.250 |
| 1.88 | 0.270 | 0.260 | 0.256 | 0.231 | 0.216 | 0.214 |
| 2.12 | 0.227 | 0.214 | 0.211 | 0.201 | 0.203 | 0.203 |
| 2.38 | 0.215 | 0.193 | 0.210 | 0.207 | 0.211 | 0.203 |
| 2.62 | 0.186 | 0.183 | 0.208 | 0.200 | 0.195 | 0.187 |
| 2.88 | 0.157 | 0.171 | 0.186 | 0.178 | 0.165 | 0.165 |
| 3.12 | 0.142 | 0.162 | 0.176 | 0.168 | 0.159 | 0.156 |
| 3.38 | 0.172 | 0.169 | 0.179 | 0.170 | 0.167 | 0.155 |
| 3.62 | 0.191 | 0.181 | 0.188 | 0.170 | 0.166 | 0.155 |
| 3.88 | 0.200 | 0.183 | 0.184 | 0.163 | 0.159 | 0.156 |
| 4.12 | 0.187 | 0.176 | 0.176 | 0.160 | 0.158 | 0.159 |
| 4.38 | 0.171 | 0.181 | 0.179 | 0.167 | 0.163 | 0.162 |
| 4.62 | 0.206 | 0.189 | 0.180 | 0.171 | 0.165 | 0.157 |
| 4.88 | 0.214 | 0.185 | 0.179 | 0.169 | 0.156 | 0.146 |
| 5.12 | 0.213 | 0.183 | 0.164 | 0.153 | 0.135 | 0.132 |
| 5.38 | 0.210 | 0.148 | 0.118 | 0.111 | 0.101 | 0.102 |
| 5.62 | 0.091 | 0.075 | 0.065 | 0.064 | 0.066 | 0.067 |
| 5.88 | 0.011 | 0.029 | 0.032 | 0.035 | 0.041 | 0.044 |
| 6.12 | 0.001 | 0.014 | 0.018 | 0.022 | 0.026 | 0.029 |
| 6.38 | 0.000 | 0.009 | 0.013 | 0.016 | 0.018 | 0.021 |
| 6.62 | 0.000 | 0.007 | 0.010 | 0.012 | 0.014 | 0.016 |
| 6.88 | 0.000 | 0.006 | 0.008 | 0.009 | 0.011 | 0.013 |

The spectrum of Au in 1/THz, smoothed by a Gaussian of σ = 0.15 THz, up to 6.9 THz and without the empty rows:

| THz | Harmonic | 300 K | 450 K | 600 K | 775 K | 925 K |
| --- | --- | --- | --- | --- | --- | --- |
| 0.12 | 0.025 | 0.046 | 0.018 | 0.051 | 0.054 | 0.063 |
| 0.38 | 0.061 | 0.123 | 0.070 | 0.152 | 0.165 | 0.167 |
| 0.62 | 0.221 | 0.235 | 0.195 | 0.245 | 0.265 | 0.283 |
| 0.88 | 0.334 | 0.289 | 0.291 | 0.277 | 0.279 | 0.314 |
| 1.12 | 0.243 | 0.268 | 0.296 | 0.287 | 0.275 | 0.305 |
| 1.38 | 0.238 | 0.266 | 0.321 | 0.299 | 0.297 | 0.316 |
| 1.62 | 0.305 | 0.298 | 0.349 | 0.322 | 0.315 | 0.308 |
| 1.88 | 0.298 | 0.298 | 0.308 | 0.293 | 0.281 | 0.263 |
| 2.12 | 0.268 | 0.249 | 0.241 | 0.223 | 0.217 | 0.218 |
| 2.38 | 0.222 | 0.189 | 0.196 | 0.187 | 0.182 | 0.187 |
| 2.62 | 0.181 | 0.146 | 0.173 | 0.174 | 0.171 | 0.164 |
| 2.88 | 0.136 | 0.129 | 0.158 | 0.161 | 0.163 | 0.152 |
| 3.12 | 0.108 | 0.129 | 0.153 | 0.147 | 0.157 | 0.146 |
| 3.38 | 0.133 | 0.148 | 0.156 | 0.146 | 0.149 | 0.138 |
| 3.62 | 0.165 | 0.158 | 0.150 | 0.144 | 0.135 | 0.130 |
| 3.88 | 0.140 | 0.136 | 0.126 | 0.125 | 0.121 | 0.119 |
| 4.12 | 0.085 | 0.114 | 0.107 | 0.107 | 0.109 | 0.105 |
| 4.38 | 0.093 | 0.101 | 0.108 | 0.094 | 0.095 | 0.096 |
| 4.62 | 0.129 | 0.096 | 0.102 | 0.088 | 0.089 | 0.093 |
| 4.88 | 0.084 | 0.100 | 0.083 | 0.089 | 0.093 | 0.090 |
| 5.12 | 0.096 | 0.105 | 0.074 | 0.096 | 0.096 | 0.080 |
| 5.38 | 0.102 | 0.112 | 0.083 | 0.095 | 0.087 | 0.067 |
| 5.62 | 0.100 | 0.109 | 0.080 | 0.069 | 0.060 | 0.050 |
| 5.88 | 0.132 | 0.070 | 0.055 | 0.037 | 0.035 | 0.033 |
| 6.12 | 0.084 | 0.027 | 0.035 | 0.019 | 0.022 | 0.020 |
| 6.38 | 0.005 | 0.011 | 0.021 | 0.012 | 0.016 | 0.014 |
| 6.62 | 0.000 | 0.006 | 0.011 | 0.009 | 0.011 | 0.011 |
| 6.88 | 0.000 | 0.005 | 0.007 | 0.007 | 0.009 | 0.008 |

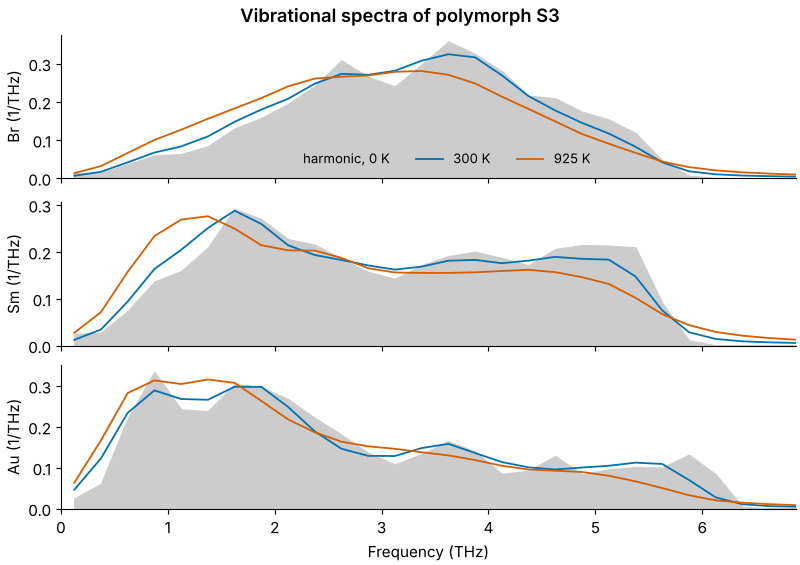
Each element's vibrational spectrum in polymorph S3, from its velocities at 300 and 925 K, over the harmonic spectrum of the same box at 0 K (grey). Each curve has an area of 1.

Each element's mean frequency is the first moment of its spectrum before smoothing, from 0.2 THz to a quarter above the highest harmonic mode. Broad tails count in it, so it can rise while the peaks fall. The table has it in THz, with the error from the scatter between parts of the run, and its change from the harmonic one.

| Element | Harmonic | 300 K | 450 K | 600 K | 775 K | 925 K |
| --- | --- | --- | --- | --- | --- | --- |
| Br | 3.32 | 3.25 ± 0.01 (−2.1%) | 3.26 ± 0.02 (−1.9%) | 3.19 ± 0.01 (−3.9%) | 3.13 ± 0.02 (−5.8%) | 3.08 ± 0.01 (−7.3%) |
| Sm | 3.09 | 3.02 ± 0.02 (−2.3%) | 3.01 ± 0.02 (−2.6%) | 2.92 ± 0.02 (−5.4%) | 2.87 ± 0.04 (−7.2%) | 2.84 ± 0.03 (−8.0%) |
| Au | 2.67 | 2.59 ± 0.07 (−2.9%) | 2.56 ± 0.04 (−4.1%) | 2.46 ± 0.03 (−7.7%) | 2.46 ± 0.05 (−8.0%) | 2.37 ± 0.05 (−11.2%) |

In the heating the potential warned, for 91% of the configurations, that its answers are less reliable.

In the runs beside the melt the potential warned, for 84% of the configurations, that its answers are less reliable.

In the runs at fixed temperatures the potential warned, for 100% of the configurations, that its answers are less reliable.

## The melt of Sm4Au3Br11

Classical molecular dynamics of the melt in a learned interatomic potential, with diffusion from mean squared displacements and viscosity from the Green–Kubo relation. A melt has no memory of a polymorph, so this holds for the composition. The box holds 216 atoms for 82 ps, so the melt cannot part into two liquids or lose a gas as a real one might, and diffusion in so small a box is somewhat too slow. The nuclei are classical, and the potential has no explicit electrons.

A box of 216 atoms was melted at 1433 K and drawn out into a cube. Copies were run at 1.05, 1.2 and 1.35 times 1010 K, from which a slab of polymorph S3 showed signs of melting beside its melt in the runs on the crystal. The melting point may lie well below that. Each settled for 12 ps and was measured for 20 ps at zero pressure, and then ran for 50 ps at its mean volume with a weak thermostat. The time step was 3 fs.

A run is left out if it swelled to over 2.5 times the volume of the crystal at rest, as when something boils off, or if its volume drifted steadily by over 6% from the first three tenths of the measured stretch to the last three. So is any run hotter than one that swelled.

| T (K) | Volume over the crystal's | Drift (%) | Kept |
| --- | --- | --- | --- |
| 1060 | 1.23 ± 0.01 | 0.9 | yes |
| 1210 | 1.27 ± 0.01 | -1.1 | yes |
| 1360 | 1.33 ± 0.02 | 2.2 | yes |

### Density and heat capacity

The enthalpy is measured from the crystal at rest, whose volume is 28.82 Å³ per atom. Errors are from five blocks, and are doubled, since a melt's blocks are correlated. The density is 1.66054 × 115.071/V, where 115.071 is the mean atomic mass.

| T set (K) | T found (K) | Enthalpy (meV/atom) | V (Å³/atom) | Density (g/cm³) |
| --- | --- | --- | --- | --- |
| 1060 | 1065 | 357.7 ± 5.5 | 35.39 ± 0.33 | 5.400 ± 0.051 |
| 1210 | 1189 | 404.3 ± 5.1 | 36.65 ± 0.41 | 5.214 ± 0.059 |
| 1360 | 1371 | 469.8 ± 5.8 | 38.29 ± 0.63 | 4.991 ± 0.082 |

A melt that is still settling, or boiling, shows a drift. These are successive tenths of each measured stretch, as the enthalpy and V.

| Tenth | 1060 K | 1210 K | 1360 K |
| --- | --- | --- | --- |
| 1 | 360.6, 34.80 | 419.0, 36.58 | 474.9, 38.08 |
| 2 | 364.1, 35.08 | 389.5, 36.18 | 486.1, 37.48 |
| 3 | 366.0, 35.55 | 409.0, 37.25 | 455.7, 37.36 |
| 4 | 358.7, 35.02 | 411.8, 37.00 | 474.9, 37.90 |
| 5 | 364.0, 35.58 | 401.3, 37.66 | 475.9, 38.73 |
| 6 | 356.2, 36.12 | 417.7, 36.52 | 466.3, 39.88 |
| 7 | 361.2, 35.38 | 396.9, 36.47 | 457.6, 38.07 |
| 8 | 350.3, 34.97 | 399.3, 35.66 | 472.8, 37.98 |
| 9 | 355.2, 35.58 | 400.2, 37.22 | 463.9, 38.53 |
| 10 | 340.5, 35.78 | 398.3, 35.91 | 469.5, 38.86 |

A straight line's slope is Σ (T − T̄) y / Σ (T − T̄)², with the temperatures found, and its error is from the points' errors or their scatter, whichever is larger. With y = ln V the expansion is 12.15/47379 = 256 ± 63 × 10⁻⁶/K, and with y the enthalpy the heat capacity is 17332/47379 = 0.3658 meV/K per atom, or 4.25 ± 0.30 k.

### Structure

g(r) is the density of one element's atoms at a distance r from another's, over their mean density. It was gathered in steps of 0.05 Å, and is printed in steps of 0.1 Å from the first that isn't empty.

At 1060 K:

| r (Å) | Br–Br | Br–Sm | Br–Au | Sm–Sm | Sm–Au | Au–Au |
| --- | --- | --- | --- | --- | --- | --- |
| 2.25 | 0 | 0 | 0.03 | 0 | 0 | 0 |
| 2.35 | 0 | 0.01 | 0.22 | 0 | 0 | 0.11 |
| 2.45 | 0 | 0.04 | 0.63 | 0 | 0 | 2.56 |
| 2.55 | 0 | 0.48 | 0.79 | 0 | 0 | 12.41 |
| 2.65 | 0 | 2.04 | 0.80 | 0 | 0.02 | 23.19 |
| 2.75 | 0 | 4.37 | 0.61 | 0 | 0.08 | 27.63 |
| 2.85 | 0 | 5.70 | 0.57 | 0 | 0.25 | 22.54 |
| 2.95 | 0.02 | 5.57 | 0.42 | 0 | 0.37 | 15.51 |
| 3.05 | 0.09 | 4.38 | 0.39 | 0 | 0.52 | 10.95 |
| 3.15 | 0.32 | 3.12 | 0.41 | 0 | 0.52 | 7.19 |
| 3.25 | 0.65 | 2.09 | 0.38 | 0 | 0.58 | 5.95 |
| 3.35 | 1.15 | 1.43 | 0.43 | 0 | 0.58 | 4.19 |
| 3.45 | 1.58 | 0.98 | 0.44 | 0 | 0.49 | 3.74 |
| 3.55 | 2.00 | 0.67 | 0.47 | 0.01 | 0.53 | 3.08 |
| 3.65 | 2.21 | 0.52 | 0.49 | 0.03 | 0.55 | 2.89 |
| 3.75 | 2.32 | 0.42 | 0.55 | 0.07 | 0.55 | 2.55 |
| 3.85 | 2.22 | 0.35 | 0.54 | 0.24 | 0.46 | 2.64 |
| 3.95 | 2.08 | 0.34 | 0.53 | 0.38 | 0.43 | 2.76 |
| 4.05 | 1.86 | 0.33 | 0.59 | 0.72 | 0.42 | 2.74 |
| 4.15 | 1.72 | 0.30 | 0.58 | 0.92 | 0.51 | 2.78 |
| 4.25 | 1.49 | 0.30 | 0.61 | 1.23 | 0.51 | 3.29 |
| 4.35 | 1.28 | 0.34 | 0.60 | 1.49 | 0.44 | 3.76 |
| 4.45 | 1.20 | 0.37 | 0.64 | 1.67 | 0.48 | 4.12 |
| 4.55 | 1.04 | 0.40 | 0.69 | 1.89 | 0.54 | 4.56 |
| 4.65 | 0.97 | 0.46 | 0.71 | 1.79 | 0.56 | 4.77 |
| 4.75 | 0.89 | 0.52 | 0.74 | 1.80 | 0.52 | 5.11 |
| 4.85 | 0.85 | 0.54 | 0.73 | 1.75 | 0.58 | 5.57 |
| 4.95 | 0.79 | 0.65 | 0.76 | 1.66 | 0.59 | 5.54 |
| 5.05 | 0.78 | 0.72 | 0.79 | 1.56 | 0.64 | 5.51 |
| 5.15 | 0.78 | 0.76 | 0.79 | 1.41 | 0.64 | 5.51 |
| 5.25 | 0.83 | 0.81 | 0.78 | 1.37 | 0.70 | 5.40 |
| 5.35 | 0.83 | 0.90 | 0.77 | 1.38 | 0.76 | 5.12 |
| 5.45 | 0.92 | 1.00 | 0.76 | 1.23 | 0.74 | 4.67 |
| 5.55 | 0.94 | 1.04 | 0.75 | 1.29 | 0.69 | 4.01 |
| 5.65 | 0.96 | 1.10 | 0.77 | 1.21 | 0.81 | 3.28 |
| 5.75 | 0.96 | 1.18 | 0.77 | 1.13 | 0.79 | 2.94 |
| 5.85 | 0.94 | 1.23 | 0.79 | 1.04 | 0.81 | 2.50 |
| 5.95 | 0.86 | 1.28 | 0.78 | 0.90 | 0.81 | 2.26 |

At 1210 K:

| r (Å) | Br–Br | Br–Sm | Br–Au | Sm–Sm | Sm–Au | Au–Au |
| --- | --- | --- | --- | --- | --- | --- |
| 2.25 | 0 | 0 | 0.06 | 0 | 0 | 0 |
| 2.35 | 0 | 0 | 0.35 | 0 | 0 | 0.26 |
| 2.45 | 0 | 0.09 | 0.72 | 0 | 0 | 3.35 |
| 2.55 | 0 | 0.68 | 0.84 | 0 | 0 | 13.26 |
| 2.65 | 0 | 2.40 | 0.79 | 0 | 0.04 | 23.76 |
| 2.75 | 0 | 4.39 | 0.70 | 0 | 0.12 | 25.55 |
| 2.85 | 0.01 | 5.43 | 0.54 | 0 | 0.25 | 20.66 |
| 2.95 | 0.05 | 5.11 | 0.49 | 0 | 0.33 | 15.00 |
| 3.05 | 0.15 | 4.15 | 0.43 | 0 | 0.46 | 10.57 |
| 3.15 | 0.37 | 3.00 | 0.44 | 0 | 0.60 | 7.07 |
| 3.25 | 0.71 | 2.11 | 0.46 | 0 | 0.57 | 6.32 |
| 3.35 | 1.15 | 1.50 | 0.49 | 0 | 0.54 | 4.65 |
| 3.45 | 1.54 | 1.05 | 0.43 | 0.01 | 0.53 | 4.04 |
| 3.55 | 1.91 | 0.76 | 0.48 | 0.03 | 0.55 | 3.69 |
| 3.65 | 2.01 | 0.62 | 0.51 | 0.05 | 0.52 | 3.23 |
| 3.75 | 2.18 | 0.46 | 0.48 | 0.10 | 0.49 | 2.87 |
| 3.85 | 2.11 | 0.44 | 0.50 | 0.21 | 0.44 | 2.92 |
| 3.95 | 2.01 | 0.39 | 0.55 | 0.44 | 0.44 | 2.88 |
| 4.05 | 1.81 | 0.37 | 0.57 | 0.58 | 0.47 | 3.17 |
| 4.15 | 1.66 | 0.37 | 0.58 | 0.88 | 0.46 | 3.11 |
| 4.25 | 1.53 | 0.37 | 0.62 | 1.17 | 0.51 | 3.37 |
| 4.35 | 1.37 | 0.39 | 0.63 | 1.37 | 0.49 | 3.65 |
| 4.45 | 1.21 | 0.41 | 0.65 | 1.54 | 0.49 | 3.72 |
| 4.55 | 1.10 | 0.45 | 0.70 | 1.59 | 0.49 | 4.50 |
| 4.65 | 1.02 | 0.47 | 0.72 | 1.66 | 0.54 | 4.79 |
| 4.75 | 0.93 | 0.54 | 0.77 | 1.62 | 0.58 | 5.13 |
| 4.85 | 0.90 | 0.62 | 0.78 | 1.60 | 0.56 | 5.30 |
| 4.95 | 0.85 | 0.64 | 0.79 | 1.61 | 0.62 | 5.44 |
| 5.05 | 0.80 | 0.72 | 0.86 | 1.52 | 0.63 | 5.48 |
| 5.15 | 0.83 | 0.77 | 0.82 | 1.53 | 0.62 | 5.26 |
| 5.25 | 0.82 | 0.85 | 0.79 | 1.54 | 0.65 | 5.27 |
| 5.35 | 0.86 | 0.88 | 0.82 | 1.59 | 0.72 | 4.96 |
| 5.45 | 0.92 | 0.97 | 0.77 | 1.45 | 0.71 | 4.61 |
| 5.55 | 0.93 | 1.00 | 0.79 | 1.36 | 0.73 | 3.93 |
| 5.65 | 0.97 | 1.07 | 0.80 | 1.26 | 0.75 | 3.54 |
| 5.75 | 0.94 | 1.11 | 0.79 | 1.26 | 0.78 | 2.93 |
| 5.85 | 0.92 | 1.22 | 0.84 | 1.14 | 0.79 | 2.61 |
| 5.95 | 0.88 | 1.22 | 0.79 | 1.00 | 0.78 | 2.45 |

At 1360 K:

| r (Å) | Br–Br | Br–Sm | Br–Au | Sm–Sm | Sm–Au | Au–Au |
| --- | --- | --- | --- | --- | --- | --- |
| 2.25 | 0 | 0 | 0.06 | 0 | 0 | 0 |
| 2.35 | 0 | 0.01 | 0.36 | 0 | 0 | 0.46 |
| 2.45 | 0 | 0.16 | 0.70 | 0 | 0 | 3.76 |
| 2.55 | 0 | 0.97 | 0.88 | 0 | 0.01 | 14.34 |
| 2.65 | 0 | 2.82 | 0.89 | 0 | 0.04 | 22.32 |
| 2.75 | 0 | 4.49 | 0.73 | 0 | 0.11 | 23.86 |
| 2.85 | 0.01 | 5.34 | 0.60 | 0 | 0.32 | 20.65 |
| 2.95 | 0.06 | 4.91 | 0.52 | 0 | 0.54 | 15.34 |
| 3.05 | 0.18 | 3.96 | 0.49 | 0 | 0.55 | 10.76 |
| 3.15 | 0.44 | 2.83 | 0.45 | 0 | 0.63 | 8.27 |
| 3.25 | 0.71 | 2.03 | 0.46 | 0 | 0.64 | 6.55 |
| 3.35 | 1.11 | 1.47 | 0.45 | 0 | 0.60 | 4.96 |
| 3.45 | 1.51 | 1.04 | 0.47 | 0.01 | 0.58 | 4.22 |
| 3.55 | 1.78 | 0.83 | 0.53 | 0.01 | 0.54 | 3.65 |
| 3.65 | 1.92 | 0.61 | 0.54 | 0.07 | 0.56 | 3.35 |
| 3.75 | 2.05 | 0.53 | 0.56 | 0.15 | 0.52 | 3.25 |
| 3.85 | 1.99 | 0.47 | 0.57 | 0.29 | 0.46 | 3.16 |
| 3.95 | 1.94 | 0.41 | 0.60 | 0.41 | 0.48 | 3.04 |
| 4.05 | 1.80 | 0.39 | 0.59 | 0.63 | 0.48 | 2.93 |
| 4.15 | 1.64 | 0.41 | 0.64 | 0.92 | 0.47 | 3.52 |
| 4.25 | 1.52 | 0.40 | 0.62 | 1.08 | 0.54 | 3.62 |
| 4.35 | 1.40 | 0.42 | 0.67 | 1.26 | 0.54 | 3.60 |
| 4.45 | 1.25 | 0.43 | 0.64 | 1.44 | 0.55 | 4.10 |
| 4.55 | 1.16 | 0.46 | 0.69 | 1.64 | 0.56 | 4.28 |
| 4.65 | 1.03 | 0.49 | 0.72 | 1.60 | 0.55 | 4.47 |
| 4.75 | 1.00 | 0.54 | 0.75 | 1.59 | 0.58 | 4.86 |
| 4.85 | 0.94 | 0.61 | 0.77 | 1.55 | 0.65 | 5.17 |
| 4.95 | 0.88 | 0.65 | 0.82 | 1.58 | 0.61 | 5.51 |
| 5.05 | 0.89 | 0.71 | 0.82 | 1.50 | 0.64 | 5.45 |
| 5.15 | 0.85 | 0.76 | 0.86 | 1.53 | 0.61 | 5.55 |
| 5.25 | 0.88 | 0.83 | 0.85 | 1.46 | 0.69 | 5.10 |
| 5.35 | 0.89 | 0.87 | 0.84 | 1.49 | 0.72 | 4.92 |
| 5.45 | 0.92 | 0.94 | 0.80 | 1.43 | 0.67 | 4.45 |
| 5.55 | 0.93 | 0.99 | 0.81 | 1.34 | 0.80 | 3.97 |
| 5.65 | 0.94 | 1.04 | 0.81 | 1.35 | 0.79 | 3.68 |
| 5.75 | 0.91 | 1.11 | 0.82 | 1.14 | 0.78 | 3.24 |
| 5.85 | 0.90 | 1.15 | 0.81 | 1.11 | 0.81 | 2.82 |
| 5.95 | 0.87 | 1.20 | 0.83 | 0.96 | 0.82 | 2.51 |

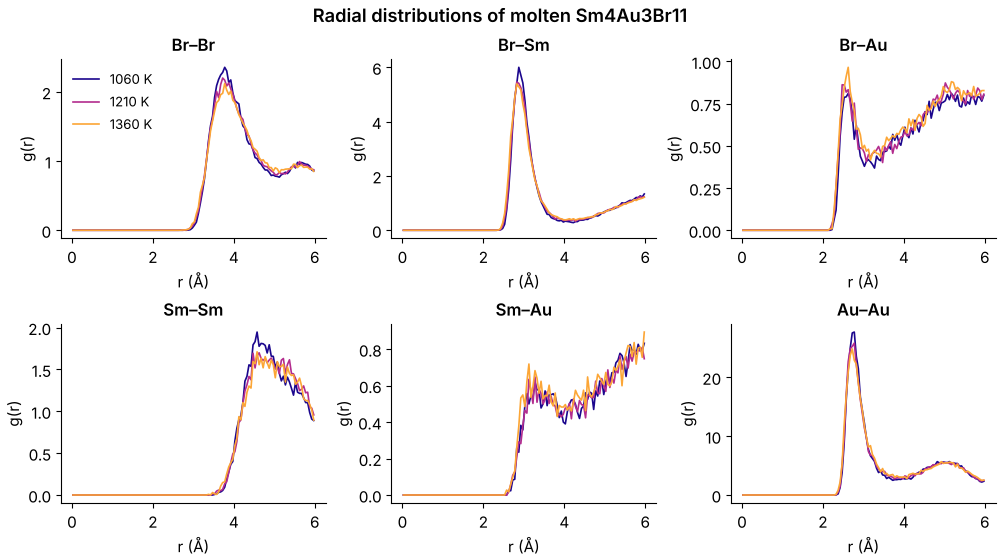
The radial distribution of each pair of elements in molten Sm4Au3Br11, at 1060, 1210 and 1360 K.

The number of neighbours is the integral of 4πr²ρ g(r) out to the minimum after the first peak, on the finer steps. A peak under 0.8 doesn't count, and a pair is left out unless g(r), smoothed, then falls to under 1 and under 0.6 of the peak within the range gathered.

| T (K) | Pair | Peak (Å) | Height | Minimum (Å) | Of the second round the first | Of the first round the second |
| --- | --- | --- | --- | --- | --- | --- |
| 1060 | Br–Br | 3.78 | 2.4 | 5.10 | 9.82 | 9.82 |
| 1210 | Br–Br | 3.73 | 2.2 | 5.10 | 9.48 | 9.48 |
| 1360 | Br–Br | 3.78 | 2.1 | 5.15 | 9.30 | 9.30 |
| 1060 | Br–Sm | 2.88 | 6.0 | 4.25 | 2.46 | 6.77 |
| 1210 | Br–Sm | 2.83 | 5.5 | 4.10 | 2.34 | 6.42 |
| 1360 | Br–Sm | 2.83 | 5.4 | 4.05 | 2.22 | 6.12 |
| 1210 | Br–Au | 2.48 | 0.9 | 3.15 | 0.22 | 0.79 |
| 1360 | Br–Au | 2.62 | 1.0 | 3.20 | 0.23 | 0.85 |

### Diffusion

The mean squared displacement of Br, in Å²:

| Time (ps) | 1060 K | 1210 K | 1360 K |
| --- | --- | --- | --- |
| 0.1 | 0.24 | 0.28 | 0.32 |
| 0.2 | 0.54 | 0.67 | 0.80 |
| 0.3 | 0.79 | 1.00 | 1.22 |
| 0.4 | 0.99 | 1.28 | 1.60 |
| 0.7 | 1.45 | 1.98 | 2.58 |
| 1.2 | 2.03 | 2.97 | 4.07 |
| 1.9 | 2.75 | 4.27 | 6.02 |
| 3.1 | 3.98 | 6.46 | 9.21 |
| 5.0 | 5.89 | 9.99 | 14.15 |
| 7.5 | 8.28 | 14.85 | 20.71 |
| 10.0 | 10.46 | 19.46 | 26.70 |
| 12.5 | 12.65 | 24.14 | 32.14 |
| 15.0 | 14.70 | 29.03 | 37.85 |
| 17.5 | 16.61 | 33.52 | 43.68 |
| 20.0 | 18.39 | 38.34 | 49.55 |

The mean squared displacement of Sm, in Å²:

| Time (ps) | 1060 K | 1210 K | 1360 K |
| --- | --- | --- | --- |
| 0.1 | 0.12 | 0.15 | 0.17 |
| 0.2 | 0.31 | 0.39 | 0.45 |
| 0.3 | 0.49 | 0.64 | 0.75 |
| 0.4 | 0.64 | 0.85 | 1.03 |
| 0.7 | 1.01 | 1.44 | 1.80 |
| 1.2 | 1.50 | 2.30 | 2.99 |
| 1.9 | 2.07 | 3.43 | 4.62 |
| 3.1 | 3.07 | 5.27 | 7.26 |
| 5.0 | 4.55 | 8.09 | 11.37 |
| 7.5 | 6.45 | 11.53 | 16.39 |
| 10.0 | 8.38 | 14.86 | 20.73 |
| 12.5 | 10.25 | 18.65 | 24.84 |
| 15.0 | 12.05 | 22.40 | 28.63 |
| 17.5 | 13.87 | 25.84 | 33.47 |
| 20.0 | 15.82 | 29.45 | 37.52 |

The mean squared displacement of Au, in Å²:

| Time (ps) | 1060 K | 1210 K | 1360 K |
| --- | --- | --- | --- |
| 0.1 | 0.10 | 0.12 | 0.14 |
| 0.2 | 0.28 | 0.33 | 0.38 |
| 0.3 | 0.45 | 0.55 | 0.64 |
| 0.4 | 0.62 | 0.77 | 0.92 |
| 0.7 | 1.09 | 1.42 | 1.76 |
| 1.2 | 1.80 | 2.44 | 3.11 |
| 1.9 | 2.70 | 3.74 | 4.93 |
| 3.1 | 4.02 | 5.70 | 7.89 |
| 5.0 | 5.98 | 8.35 | 12.31 |
| 7.5 | 8.42 | 11.87 | 17.97 |
| 10.0 | 10.84 | 15.26 | 22.97 |
| 12.5 | 13.08 | 18.25 | 27.23 |
| 15.0 | 15.14 | 21.30 | 31.61 |
| 17.5 | 16.61 | 23.91 | 35.39 |
| 20.0 | 18.30 | 26.45 | 38.74 |

D is a sixth of the slope between a tenth and four tenths of the run, with an error from resampling the atoms. The table has it in 10⁻⁵ cm²/s, which is a tenth of an Å²/ps.

| Element | 1060 K | 1210 K | 1360 K |
| --- | --- | --- | --- |
| Br | 1.39 ± 0.08 | 3.13 ± 0.19 | 3.88 ± 0.20 |
| Sm | 1.24 ± 0.10 | 2.38 ± 0.28 | 2.86 ± 0.25 |
| Au | 1.37 ± 0.15 | 2.01 ± 0.19 | 2.92 ± 0.20 |

### Ionic conductivity

If the ions moved independently with their nominal charges, σ would be Σ N q² D / (V kT), which is 16.02 S/cm when q is in e, D in Å²/ps, V in Å³ and kT in eV. At 1060 K that is 16.02 × (132 × 1² × 0.1387 + 48 × 2² × 0.1243 + 36 × 1² × 0.1369)/(7644 × 0.0913) = 1.08 S/cm. Ions that are bound in a complex move together and carry less. So the second value uses the growth of the squared total dipole, Σ q r, between 1 and 3 ps, in the place of 6 t Σ N q² D. Its error is from five blocks.

| T (K) | Independent (S/cm) | Dipole's growth over 6 t V (e²/Å ps) | Together (S/cm) |
| --- | --- | --- | --- |
| 1060 | 1.08 ± 0.05 | 8.69e-3 ± 2.02e-3 | 1.52 ± 0.35 |
| 1210 | 1.83 ± 0.12 | 1.42e-2 ± 3.67e-3 | 2.18 ± 0.56 |
| 1360 | 1.93 ± 0.09 | 2.38e-2 ± 5.26e-3 | 3.25 ± 0.72 |

### Viscosity

The viscosity is V/kT times the integral of a shear stress's correlation with itself. Five independent shear stresses were followed, each in two halves of the run, and the error is the standard error of those ten. The table has the integral in mPa s against its upper limit.

| Limit (ps) | 1060 K | 1210 K | 1360 K |
| --- | --- | --- | --- |
| 0.2 | 1.22 ± 0.02 | 1.04 ± 0.06 | 0.97 ± 0.05 |
| 0.4 | 1.41 ± 0.08 | 1.25 ± 0.11 | 1.04 ± 0.08 |
| 0.6 | 1.54 ± 0.11 | 1.38 ± 0.15 | 1.14 ± 0.10 |
| 0.8 | 1.64 ± 0.14 | 1.52 ± 0.17 | 1.20 ± 0.14 |
| 1.0 | 1.79 ± 0.16 | 1.62 ± 0.23 | 1.30 ± 0.18 |
| 1.2 | 1.87 ± 0.20 | 1.77 ± 0.26 | 1.35 ± 0.21 |
| 1.4 | 1.97 ± 0.20 | 1.85 ± 0.32 | 1.32 ± 0.26 |
| 1.6 | 2.04 ± 0.23 | 1.87 ± 0.36 | 1.34 ± 0.32 |
| 1.8 | 2.06 ± 0.25 | 1.88 ± 0.39 | 1.32 ± 0.35 |
| 2.0 | 2.13 ± 0.30 | 1.84 ± 0.42 | 1.40 ± 0.39 |
| 2.2 | 2.20 ± 0.31 | 1.80 ± 0.45 | 1.35 ± 0.42 |
| 2.4 | 2.16 ± 0.31 | 1.83 ± 0.45 | 1.45 ± 0.42 |
| 2.6 | 2.21 ± 0.33 | 1.82 ± 0.47 | 1.48 ± 0.42 |
| 2.8 | 2.22 ± 0.35 | 1.84 ± 0.51 | 1.50 ± 0.46 |
| 3.0 | 2.29 ± 0.38 | 1.85 ± 0.55 | 1.57 ± 0.46 |
| 3.2 | 2.36 ± 0.45 | 1.93 ± 0.55 | 1.58 ± 0.49 |
| 3.4 | 2.32 ± 0.48 | 1.90 ± 0.54 | 1.60 ± 0.52 |
| 3.6 | 2.28 ± 0.51 | 1.92 ± 0.52 | 1.61 ± 0.55 |
| 3.8 | 2.30 ± 0.54 | 1.96 ± 0.54 | 1.61 ± 0.54 |
| 4.0 | 2.29 ± 0.57 | 2.00 ± 0.54 | 1.64 ± 0.55 |

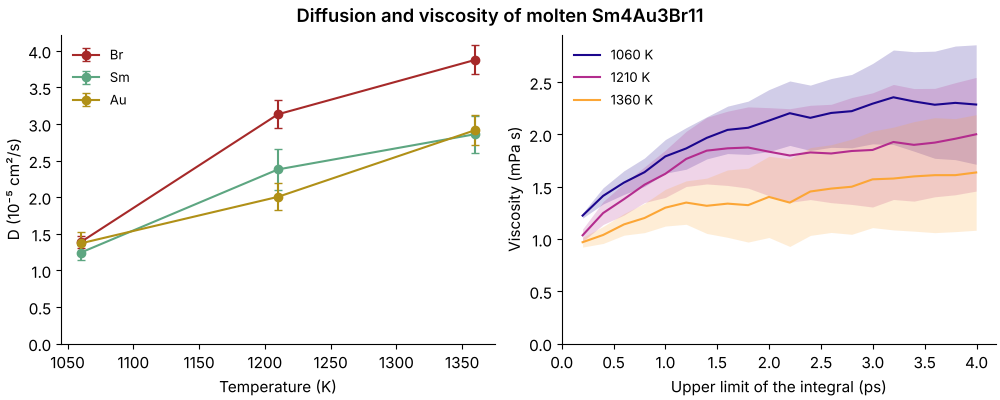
Each element's diffusion coefficient in molten Sm4Au3Br11 against temperature (left), and the Green–Kubo integral of its shear stress with its standard error (right). Its noise grows with the limit, so a viscosity is read from the first stretch that rises by under 15%, if there is one, and leaves out any later drift.

Noise grows with the limit, so the value taken is the mean over the first stretch, from 0.6, 1, 1.4 or 2 ps to twice that, in which the integral rises by under 15%. Half that stretch's change is added to its error in quadrature. Failing such a stretch the last is used, and gives only a lower limit if the rise is larger than the error. At 1060 K it is 2.13 ± 0.31 mPa s, from 1.4 to 2.8 ps. At 1210 K it is 1.80 ± 0.35 mPa s, from 1 to 2 ps. At 1360 K it is 1.34 ± 0.29 mPa s, from 1 to 2 ps.

In the runs of the melt the potential warned, for 19% of the configurations, that its answers are less reliable.

